# Simulated properties of Sr2CdSi6Pb3O18, polymorph F3

The nominal charges in Sr2CdSi6Pb3O18 are Sr +2, Cd +2, Si +4, Pb +2 and O -2. A structure search gave the polymorphs and their orderings their names. “The learned potential” is the interatomic potential of that search. Our DFT code, like VASP, is a plane-wave DFT code. These logs supplement a report on the compound, whose other calculations supply the inputs that aren't derived here.

F3-1, one ordering of polymorph F3, as relaxed in r²SCAN+rVV10 with no U, in fractional coordinates:
P1; a 8.491, b 9.629, c 10.756, α 72.5, β 90.0, γ 79.7
Sr 0.645 0.087 0.422
Sr 0.160 0.082 0.417
Sr 0.483 0.734 0.438
Sr 0.665 0.081 0.930
Cd 0.328 0.420 0.402
Cd 0.834 0.418 0.904
Si 0.125 0.781 0.225
Si 0.910 0.070 0.179
Si 0.682 0.371 0.631
Si 0.787 0.792 0.283
Si 0.902 0.092 0.652
Si 0.022 0.367 0.630
Si 0.627 0.785 0.784
Si 0.416 0.075 0.668
Si 0.176 0.371 0.131
Si 0.290 0.798 0.714
Si 0.405 0.090 0.157
Si 0.517 0.372 0.131
Pb 0.971 0.730 0.589
Pb 0.831 0.432 0.244
Pb 0.973 0.737 0.942
Pb 0.464 0.737 0.078
Pb 0.140 0.085 0.918
Pb 0.345 0.421 0.744
O 0.789 0.682 0.761
O 0.076 0.947 0.250
O 0.753 0.815 0.424
O 0.285 0.965 0.729
O 0.379 0.166 0.517
O 0.140 0.820 0.069
O 0.153 0.351 0.283
O 0.009 0.458 0.049
O 0.162 0.450 0.560
O 0.270 0.816 0.561
O 0.969 0.702 0.274
O 0.836 0.454 0.575
O 0.914 0.018 0.807
O 0.728 0.209 0.601
O 0.873 0.169 0.276
O 0.041 0.348 0.785
O 0.034 0.204 0.605
O 0.923 0.986 0.561
O 0.285 0.680 0.305
O 0.641 0.825 0.918
O 0.156 0.716 0.793
O 0.779 0.960 0.179
O 0.912 0.158 0.027
O 0.582 0.949 0.668
O 0.669 0.344 0.786
O 0.513 0.464 0.555
O 0.653 0.457 0.055
O 0.658 0.706 0.245
O 0.472 0.706 0.774
O 0.329 0.453 0.078
O 0.422 0.010 0.311
O 0.227 0.203 0.114
O 0.425 0.170 0.766
O 0.540 0.356 0.285
O 0.534 0.207 0.110
O 0.429 0.987 0.064
Sr has 6 or 8 O at 2.40–2.76 Å; Cd has 6 O at 2.24–2.50 Å; Si has 4 O at 1.59–1.69 Å; Pb has 4 to 7 O at 2.26–2.83 Å (uncounted ones from 2.73).
By those neighbours, the Sr polyhedra share edges with one another and form isolated groups and chains; no two Cd share an anion; the Si polyhedra share corners with one another and form isolated groups; the Pb polyhedra share corners and edges with one another and form isolated groups and chains. All the bonds between cations and anions together form a three-dimensional network.

A calculation below may use another cell or other axes, or relax the structure again.

## Charges and bonding of Sr2CdSi6Pb3O18 in polymorph F3

Values are for ordering F3-1 (P1) alone. It stands for 97% of this polymorph's weight at 300 K, which includes any orderings that have no DFT of their own.

Bader's analysis divides space at the surfaces across which the electron density has no gradient, so that each nucleus has a basin. The basins were found in the density of all electrons, rebuilt from the projector-augmented waves, with the weights of Yu and Trinkle in critic2. The smooth valence density was then added up in them, since a grid can't resolve the cusps at the nuclei.

The cell has 60 atoms, and these vectors in Å, which fix the axes x, y and z and all fractional coordinates: a₁ = (8.4906, -0.0079, 0.0022); a₂ = (1.7311, 9.4719, 0.0000); a₃ = (0.0038, 3.2886, 10.2405). The density is that of r²SCAN+rVV10 in VASP at 600 eV, on a 2×2×2 mesh of k-points, and is tabulated on a grid of 128×144×160 points.

```
       N       E                     dE             d eps       ncg     rms          rms(c)
DAV:   1    -0.925131883005E+03   -0.92513E+03   -0.11832E+01  6096   0.173E+01    0.194E+01
DAV:   2    -0.925107864945E+03    0.24018E-01   -0.75412E-01  7408   0.397E+00    0.122E+01
DAV:   3    -0.925103583926E+03    0.42810E-02   -0.41254E-01  7232   0.241E+00    0.239E+00
DAV:   4    -0.925081061213E+03    0.22523E-01   -0.12237E-01  7680   0.161E+00    0.115E+00
DAV:   5    -0.925081587168E+03   -0.52595E-03   -0.10017E-02  7320   0.383E-01    0.183E-01
DAV:   6    -0.925081471541E+03    0.11563E-03   -0.79011E-04  7744   0.144E-01    0.132E-01
DAV:   7    -0.925081495635E+03   -0.24094E-04   -0.37669E-04  7200   0.854E-02    0.754E-02
DAV:   8    -0.925081478780E+03    0.16855E-04   -0.55278E-05  3840   0.551E-02
   1 F= -.92508148E+03 E0= -.92508148E+03  d E =-.692517E-79
```

This is critic2's table, with the atoms in order of atomic number. Volumes are in bohr³, each of 0.14818 Å³. The last column has the valence electrons in each basin, and the columns cp, ncp and mult, which label the sites, aren't used. Nor are Pop and Lap, the sums of the whole density and its Laplacian, which the cusps spoil.

```
* Integrated atomic properties
# Integrable properties 1 to 4
# Id   cp   ncp   Name  Z   mult     Volume            Pop             Lap          electrons
  1    1    1      O    8   --   1.08836741E+02  9.59626583E+00  3.94977357E-01  7.50339555E+00
  2    2    2      O    8   --   1.00599889E+02  9.68375005E+00  1.22189540E-01  7.65421521E+00
  3    3    3      O    8   --   1.06218536E+02  9.55934454E+00 -5.84190976E-01  7.55657439E+00
  4    4    4      O    8   --   9.72299424E+01  9.64874228E+00  3.30791110E+00  7.65305353E+00
  5    5    5      O    8   --   9.91142206E+01  9.55211379E+00 -8.10121812E-01  7.55333992E+00
  6    6    6      O    8   --   1.02579198E+02  9.74002872E+00  4.17147353E-01  7.51886417E+00
  7    7    7      O    8   --   1.05835401E+02  9.50569130E+00  1.55619917E+00  7.53247250E+00
  8    8    8      O    8   --   1.03483941E+02  9.61917163E+00  5.97961341E-01  7.49021316E+00
  9    9    9      O    8   --   1.05218223E+02  9.47171197E+00  6.00725349E-01  7.48711171E+00
  10   10   10     O    8   --   1.09797333E+02  9.55736091E+00  2.55321506E+00  7.58136025E+00
  11   11   11     O    8   --   1.10367130E+02  9.77429124E+00 -4.28997565E-01  7.65320952E+00
  12   12   12     O    8   --   1.13019082E+02  9.68407173E+00 -1.44525697E+00  7.65092974E+00
  13   13   13     O    8   --   1.03084802E+02  9.56060731E+00  7.23900209E-01  7.54310484E+00
  14   14   14     O    8   --   9.96425516E+01  9.69948763E+00  1.27990892E-01  7.65269746E+00
  15   15   15     O    8   --   1.03818114E+02  9.55643012E+00 -4.40201515E+00  7.55300787E+00
  16   16   16     O    8   --   1.02725520E+02  9.48838673E+00 -1.25308552E+00  7.50444286E+00
  17   17   17     O    8   --   9.93997347E+01  9.65279359E+00 -1.87204987E-01  7.65515060E+00
  18   18   18     O    8   --   1.01929624E+02  9.60076817E+00 -3.37903706E+00  7.54380215E+00
  19   19   19     O    8   --   1.10787306E+02  9.53449262E+00 -1.34968441E-01  7.53488113E+00
  20   20   20     O    8   --   1.03326553E+02  9.60791970E+00  1.36870280E+00  7.53602067E+00
  21   21   21     O    8   --   1.11065240E+02  9.61876459E+00  7.81019711E-02  7.50429872E+00
  22   22   22     O    8   --   9.62621688E+01  9.68495890E+00 -5.42331075E-01  7.65596020E+00
  23   23   23     O    8   --   9.73946726E+01  9.51839523E+00 -2.76146266E-01  7.51786839E+00
  24   24   24     O    8   --   1.00098935E+02  9.64326062E+00 -2.16102539E-01  7.65169456E+00
  25   25   25     O    8   --   1.04275334E+02  9.49836121E+00  2.02191079E+00  7.52404192E+00
  26   26   26     O    8   --   1.07561205E+02  9.52531918E+00 -2.81676233E-02  7.51755328E+00
  27   27   27     O    8   --   1.06669665E+02  9.49080582E+00  1.57967878E-01  7.48853188E+00
  28   28   28     O    8   --   1.10243191E+02  9.55671164E+00 -3.31181740E-01  7.53667281E+00
  29   29   29     O    8   --   1.13225010E+02  9.64649207E+00 -6.61847888E+00  7.65421025E+00
  30   30   30     O    8   --   1.13792392E+02  9.65036263E+00  2.18833729E+00  7.65121867E+00
  31   31   31     O    8   --   1.07707695E+02  9.59800149E+00  9.69494562E-01  7.59499686E+00
  32   32   32     O    8   --   9.92172392E+01  9.69238406E+00  6.45284182E-01  7.64903475E+00
  33   33   33     O    8   --   1.02323968E+02  9.49507424E+00 -1.84181759E+00  7.52932372E+00
  34   34   34     O    8   --   1.05048942E+02  9.52725825E+00  3.23437989E+00  7.52874719E+00
  35   35   35     O    8   --   1.00529058E+02  9.64998179E+00 -1.49176489E-01  7.65919287E+00
  36   36   36     O    8   --   1.00977777E+02  9.60676512E+00  2.76428697E-01  7.53220441E+00
  37   37   37     Si   14  --   2.04377649E+01  1.07596636E+01 -1.38393205E-01  7.91188615E-01
  38   38   38     Si   14  --   2.04555736E+01  1.06125439E+01  7.99520369E-02  7.99603749E-01
  39   39   39     Si   14  --   2.05472685E+01  1.05717086E+01 -5.87682579E-01  7.96100338E-01
  40   40   40     Si   14  --   2.03687564E+01  1.06352066E+01  9.02701293E-02  7.95986458E-01
  41   41   41     Si   14  --   2.03510465E+01  1.05409469E+01  2.48971160E-01  7.97221914E-01
  42   42   42     Si   14  --   2.05818288E+01  1.09467006E+01 -1.38949061E-01  8.03108328E-01
  43   43   43     Si   14  --   2.04516571E+01  1.06319635E+01 -2.15959364E-01  7.96191388E-01
  44   44   44     Si   14  --   2.04113565E+01  1.09299806E+01  1.53805769E+00  7.98575977E-01
  45   45   45     Si   14  --   2.05572452E+01  1.05445495E+01 -9.48503941E-01  7.95109249E-01
  46   46   46     Si   14  --   2.00700774E+01  1.12876790E+01 -3.83168113E+00  7.95265723E-01
  47   47   47     Si   14  --   2.02605703E+01  1.12526975E+01 -6.87938289E-01  7.95904985E-01
  48   48   48     Si   14  --   2.05274741E+01  1.07502265E+01 -1.06112803E+00  8.01997471E-01
  49   49   49     Sr   38  --   1.08888125E+02  3.47268852E+01  2.26220303E-01  8.33864851E+00
  50   50   50     Sr   38  --   1.09579107E+02  3.48678015E+01 -4.57671650E-01  8.33458866E+00
  51   51   51     Sr   38  --   1.17269445E+02  3.54069456E+01 -4.96266544E-01  8.34688704E+00
  52   52   52     Sr   38  --   1.10093302E+02  3.51547889E+01 -1.83520905E+00  8.33300423E+00
  53   53   53     Cd   48  --   1.00323993E+02  4.49850899E+01 -1.09503555E-01  1.06061117E+01
  54   54   54     Cd   48  --   1.01009824E+02  4.54342387E+01  5.56733869E-02  1.06072451E+01
  55   55   55     Pb   82  --   1.47648157E+02  7.72742082E+01 -5.03403002E-01  1.45448413E+01
  56   56   56     Pb   82  --   1.58871535E+02  7.98070114E+01  4.24109899E+00  1.45599211E+01
  57   57   57     Pb   82  --   1.48910622E+02  7.56931366E+01  6.82149885E-01  1.45577303E+01
  58   58   58     Pb   82  --   1.47005397E+02  7.47267538E+01  1.56429024E+00  1.45502538E+01
  59   59   59     Pb   82  --   1.36939442E+02  8.84656492E+01 -6.33585152E-01  1.45221824E+01
  60   60   60     Pb   82  --   1.63809118E+02  7.96220415E+01  4.20464598E+00  1.45789355E+01
------------------------------------------------------------------------------------------------
  Sum                            5.55877502E+03  1.18112474E+03  3.55457885E-11  4.24000001E+02
```

critic2 took 9.5 s, reading the grids included, with 16 threads (Intel(R) Xeon(R) Processor).

The basins hold 424.000 of the cell's 424 valence electrons, and fill 823.73 of its 823.73 Å³. An atom's charge is the valence count that the calculation gives it, less the electrons N in its basin. Its radius is that of a sphere of the basin's volume.

| Site | Atoms | Fractional position | Valence | N | Charge (e) | Volume (Å³) | Radius (Å) |
| --- | --- | --- | --- | --- | --- | --- | --- |
| Sr1 | 1 | 0.645 0.087 0.422 | 10 | 8.339 | +1.661 | 16.14 | 1.57 |
| Sr2 | 1 | 0.160 0.082 0.417 | 10 | 8.335 | +1.665 | 16.24 | 1.57 |
| Sr3 | 1 | 0.483 0.734 0.438 | 10 | 8.347 | +1.653 | 17.38 | 1.61 |
| Sr4 | 1 | 0.665 0.081 0.930 | 10 | 8.333 | +1.667 | 16.31 | 1.57 |
| Cd1 | 1 | 0.328 0.420 0.402 | 12 | 10.606 | +1.394 | 14.87 | 1.53 |
| Cd2 | 1 | 0.834 0.418 0.904 | 12 | 10.607 | +1.393 | 14.97 | 1.53 |
| Si1 | 1 | 0.125 0.781 0.225 | 4 | 0.791 | +3.209 | 3.03 | 0.90 |
| Si2 | 1 | 0.910 0.070 0.179 | 4 | 0.800 | +3.200 | 3.03 | 0.90 |
| Si3 | 1 | 0.682 0.371 0.631 | 4 | 0.796 | +3.204 | 3.04 | 0.90 |
| Si4 | 1 | 0.787 0.792 0.283 | 4 | 0.796 | +3.204 | 3.02 | 0.90 |
| Si5 | 1 | 0.902 0.092 0.652 | 4 | 0.797 | +3.203 | 3.02 | 0.90 |
| Si6 | 1 | 0.022 0.367 0.630 | 4 | 0.803 | +3.197 | 3.05 | 0.90 |
| Si7 | 1 | 0.627 0.785 0.784 | 4 | 0.796 | +3.204 | 3.03 | 0.90 |
| Si8 | 1 | 0.416 0.075 0.668 | 4 | 0.799 | +3.201 | 3.02 | 0.90 |
| Si9 | 1 | 0.176 0.371 0.131 | 4 | 0.795 | +3.205 | 3.05 | 0.90 |
| Si10 | 1 | 0.290 0.798 0.714 | 4 | 0.795 | +3.205 | 2.97 | 0.89 |
| Si11 | 1 | 0.405 0.090 0.157 | 4 | 0.796 | +3.204 | 3.00 | 0.89 |
| Si12 | 1 | 0.517 0.372 0.131 | 4 | 0.802 | +3.198 | 3.04 | 0.90 |
| Pb1 | 1 | 0.971 0.730 0.589 | 16 | 14.545 | +1.455 | 21.88 | 1.74 |
| Pb2 | 1 | 0.831 0.432 0.244 | 16 | 14.560 | +1.440 | 23.54 | 1.78 |
| Pb3 | 1 | 0.973 0.737 0.942 | 16 | 14.558 | +1.442 | 22.07 | 1.74 |
| Pb4 | 1 | 0.464 0.737 0.078 | 16 | 14.550 | +1.450 | 21.78 | 1.73 |
| Pb5 | 1 | 0.140 0.085 0.918 | 16 | 14.522 | +1.478 | 20.29 | 1.69 |
| Pb6 | 1 | 0.345 0.421 0.744 | 16 | 14.579 | +1.421 | 24.27 | 1.80 |
| O1 | 1 | 0.789 0.682 0.761 | 6 | 7.503 | -1.503 | 16.13 | 1.57 |
| O2 | 1 | 0.076 0.947 0.250 | 6 | 7.654 | -1.654 | 14.91 | 1.53 |
| O3 | 1 | 0.753 0.815 0.424 | 6 | 7.557 | -1.557 | 15.74 | 1.55 |
| O4 | 1 | 0.285 0.965 0.729 | 6 | 7.653 | -1.653 | 14.41 | 1.51 |
| O5 | 1 | 0.379 0.166 0.517 | 6 | 7.553 | -1.553 | 14.69 | 1.52 |
| O6 | 1 | 0.140 0.820 0.069 | 6 | 7.519 | -1.519 | 15.20 | 1.54 |
| O7 | 1 | 0.153 0.351 0.283 | 6 | 7.532 | -1.532 | 15.68 | 1.55 |
| O8 | 1 | 0.009 0.458 0.049 | 6 | 7.490 | -1.490 | 15.33 | 1.54 |
| O9 | 1 | 0.162 0.450 0.560 | 6 | 7.487 | -1.487 | 15.59 | 1.55 |
| O10 | 1 | 0.270 0.816 0.561 | 6 | 7.581 | -1.581 | 16.27 | 1.57 |
| O11 | 1 | 0.969 0.702 0.274 | 6 | 7.653 | -1.653 | 16.35 | 1.57 |
| O12 | 1 | 0.836 0.454 0.575 | 6 | 7.651 | -1.651 | 16.75 | 1.59 |
| O13 | 1 | 0.914 0.018 0.807 | 6 | 7.543 | -1.543 | 15.28 | 1.54 |
| O14 | 1 | 0.728 0.209 0.601 | 6 | 7.653 | -1.653 | 14.77 | 1.52 |
| O15 | 1 | 0.873 0.169 0.276 | 6 | 7.553 | -1.553 | 15.38 | 1.54 |
| O16 | 1 | 0.041 0.348 0.785 | 6 | 7.504 | -1.504 | 15.22 | 1.54 |
| O17 | 1 | 0.034 0.204 0.605 | 6 | 7.655 | -1.655 | 14.73 | 1.52 |
| O18 | 1 | 0.923 0.986 0.561 | 6 | 7.544 | -1.544 | 15.10 | 1.53 |
| O19 | 1 | 0.285 0.680 0.305 | 6 | 7.535 | -1.535 | 16.42 | 1.58 |
| O20 | 1 | 0.641 0.825 0.918 | 6 | 7.536 | -1.536 | 15.31 | 1.54 |
| O21 | 1 | 0.156 0.716 0.793 | 6 | 7.504 | -1.504 | 16.46 | 1.58 |
| O22 | 1 | 0.779 0.960 0.179 | 6 | 7.656 | -1.656 | 14.26 | 1.50 |
| O23 | 1 | 0.912 0.158 0.027 | 6 | 7.518 | -1.518 | 14.43 | 1.51 |
| O24 | 1 | 0.582 0.949 0.668 | 6 | 7.652 | -1.652 | 14.83 | 1.52 |
| O25 | 1 | 0.669 0.344 0.786 | 6 | 7.524 | -1.524 | 15.45 | 1.55 |
| O26 | 1 | 0.513 0.464 0.555 | 6 | 7.518 | -1.518 | 15.94 | 1.56 |
| O27 | 1 | 0.653 0.457 0.055 | 6 | 7.489 | -1.489 | 15.81 | 1.56 |
| O28 | 1 | 0.658 0.706 0.245 | 6 | 7.537 | -1.537 | 16.34 | 1.57 |
| O29 | 1 | 0.472 0.706 0.774 | 6 | 7.654 | -1.654 | 16.78 | 1.59 |
| O30 | 1 | 0.329 0.453 0.078 | 6 | 7.651 | -1.651 | 16.86 | 1.59 |
| O31 | 1 | 0.422 0.010 0.311 | 6 | 7.595 | -1.595 | 15.96 | 1.56 |
| O32 | 1 | 0.227 0.203 0.114 | 6 | 7.649 | -1.649 | 14.70 | 1.52 |
| O33 | 1 | 0.425 0.170 0.766 | 6 | 7.529 | -1.529 | 15.16 | 1.54 |
| O34 | 1 | 0.540 0.356 0.285 | 6 | 7.529 | -1.529 | 15.57 | 1.55 |
| O35 | 1 | 0.534 0.207 0.110 | 6 | 7.659 | -1.659 | 14.90 | 1.53 |
| O36 | 1 | 0.429 0.987 0.064 | 6 | 7.532 | -1.532 | 14.96 | 1.53 |

For an error bar the charges were found again in r²SCAN with lighter settings: 500 eV, a 1×1×1 mesh, a grid of 100×120×128 points and no rVV10.

```
* Integrated atomic properties
# Integrable properties 1 to 4
# Id   cp   ncp   Name  Z   mult     Volume            Pop             Lap          electrons
  1    1    1      O    8   --   1.08739056E+02  9.50888016E+00 -2.52414661E-02  7.50232896E+00
  2    2    2      O    8   --   1.00614844E+02  9.61596276E+00  1.09153094E-01  7.65113277E+00
  3    3    3      O    8   --   1.05963447E+02  9.55775064E+00  5.56268532E-01  7.55314745E+00
  4    4    4      O    8   --   9.72199261E+01  9.59957682E+00  6.11523880E-01  7.64887434E+00
  5    5    5      O    8   --   9.89550919E+01  9.70510827E+00 -4.57957052E-01  7.55028254E+00
  6    6    6      O    8   --   1.02436164E+02  9.60017760E+00  4.33261060E-01  7.51544040E+00
  7    7    7      O    8   --   1.05520768E+02  9.51708587E+00 -2.69822136E+00  7.52361444E+00
  8    8    8      O    8   --   1.03333665E+02  9.55493456E+00  9.87188667E-01  7.48950605E+00
  9    9    9      O    8   --   1.05081404E+02  9.57356781E+00  6.14407016E-01  7.48561479E+00
  10   10   10     O    8   --   1.09640407E+02  9.75475556E+00  1.68823299E+00  7.57649221E+00
  11   11   11     O    8   --   1.10249512E+02  9.83406388E+00  1.32147427E+00  7.64897447E+00
  12   12   12     O    8   --   1.12871215E+02  9.57020965E+00  7.46396409E+00  7.64619893E+00
  13   13   13     O    8   --   1.03002366E+02  9.48690022E+00  6.56144530E-02  7.54043311E+00
  14   14   14     O    8   --   9.95065237E+01  9.81401771E+00  7.46821204E-01  7.64922896E+00
  15   15   15     O    8   --   1.03727074E+02  9.49782034E+00  1.16934946E+01  7.55070843E+00
  16   16   16     O    8   --   1.02470619E+02  9.50628061E+00  9.19111011E-01  7.49616464E+00
  17   17   17     O    8   --   9.92844301E+01  9.57428730E+00 -1.27856198E-01  7.65133836E+00
  18   18   18     O    8   --   1.01856582E+02  9.54070048E+00 -3.67814180E+00  7.54059067E+00
  19   19   19     O    8   --   1.10647002E+02  9.48604038E+00  1.64217785E-01  7.53390674E+00
  20   20   20     O    8   --   1.03131078E+02  9.54532821E+00 -1.13052583E+00  7.53227364E+00
  21   21   21     O    8   --   1.10779507E+02  9.43247939E+00  1.03890690E-01  7.50218098E+00
  22   22   22     O    8   --   9.61471796E+01  9.94923451E+00 -4.60428952E-01  7.65140812E+00
  23   23   23     O    8   --   9.72546041E+01  9.50251786E+00  1.00156177E-01  7.51427125E+00
  24   24   24     O    8   --   9.99860108E+01  9.62419760E+00 -6.85651581E-01  7.64754066E+00
  25   25   25     O    8   --   1.03997894E+02  9.50685855E+00  6.45460512E-01  7.51523419E+00
  26   26   26     O    8   --   1.07442462E+02  9.50922314E+00  7.08126231E-01  7.51760160E+00
  27   27   27     O    8   --   1.06470865E+02  9.55703054E+00  1.22369090E+00  7.48703989E+00
  28   28   28     O    8   --   1.10023289E+02  9.53105611E+00  4.35855434E+00  7.53414412E+00
  29   29   29     O    8   --   1.13073917E+02  9.73383894E+00 -2.63136706E+00  7.64966670E+00
  30   30   30     O    8   --   1.13639663E+02  9.73150896E+00  2.01402318E+00  7.64641741E+00
  31   31   31     O    8   --   1.07511523E+02  9.62919969E+00  5.43444669E-01  7.59105696E+00
  32   32   32     O    8   --   9.91063936E+01  9.59584722E+00  5.98971935E-02  7.64511831E+00
  33   33   33     O    8   --   1.02275870E+02  9.47072339E+00  2.65151648E-01  7.52663663E+00
  34   34   34     O    8   --   1.04772553E+02  9.52857054E+00 -3.40547372E-01  7.51960376E+00
  35   35   35     O    8   --   1.00440415E+02  9.70136864E+00 -1.48257198E+00  7.65526437E+00
  36   36   36     O    8   --   1.00847494E+02  9.54413034E+00 -4.76961901E-01  7.52761241E+00
  37   37   37     Si   14  --   2.07153908E+01  1.03369837E+01 -9.91713022E-01  8.02008219E-01
  38   38   38     Si   14  --   2.08379007E+01  1.10004294E+01 -1.23039851E+00  8.12630952E-01
  39   39   39     Si   14  --   2.08029927E+01  1.04352866E+01 -2.22206255E-01  8.06790022E-01
  40   40   40     Si   14  --   2.06895117E+01  1.05867781E+01 -4.26615732E-01  8.07575370E-01
  41   41   41     Si   14  --   2.07186758E+01  1.06845775E+01  1.94496743E+00  8.10038900E-01
  42   42   42     Si   14  --   2.08833100E+01  1.08024178E+01 -3.84514447E-02  8.13703318E-01
  43   43   43     Si   14  --   2.07590382E+01  1.03926151E+01 -2.59492935E-01  8.08061851E-01
  44   44   44     Si   14  --   2.08051083E+01  1.02706432E+01 -1.92838556E-03  8.11724497E-01
  45   45   45     Si   14  --   2.08104670E+01  1.02812476E+01 -6.54168279E-01  8.05459012E-01
  46   46   46     Si   14  --   2.03913739E+01  1.10307458E+01 -1.05642959E+00  8.07366937E-01
  47   47   47     Si   14  --   2.06358872E+01  1.05665445E+01 -2.82461466E-01  8.09105485E-01
  48   48   48     Si   14  --   2.08277601E+01  1.04040710E+01  2.52486333E-01  8.12842486E-01
  49   49   49     Sr   38  --   1.08960271E+02  3.46709127E+01  1.14810293E+00  8.33832596E+00
  50   50   50     Sr   38  --   1.09648498E+02  3.52087125E+01 -5.22991015E-01  8.33407292E+00
  51   51   51     Sr   38  --   1.17439974E+02  3.78256398E+01 -5.03998693E-01  8.34569917E+00
  52   52   52     Sr   38  --   1.10233074E+02  3.46887394E+01  4.20425918E-01  8.33362819E+00
  53   53   53     Cd   48  --   1.00558795E+02  4.45013469E+01 -1.43046681E-01  1.06063317E+01
  54   54   54     Cd   48  --   1.01191470E+02  4.43415115E+01 -2.39176163E-01  1.06062544E+01
  55   55   55     Pb   82  --   1.47747187E+02  7.69692267E+01 -5.13776328E+00  1.45431446E+01
  56   56   56     Pb   82  --   1.59072748E+02  9.34967347E+01 -1.47521638E+01  1.45621178E+01
  57   57   57     Pb   82  --   1.48952925E+02  7.34472234E+01 -3.81745595E-01  1.45554071E+01
  58   58   58     Pb   82  --   1.47069149E+02  7.35718459E+01  1.22066189E+00  1.45491864E+01
  59   59   59     Pb   82  --   1.36831018E+02  7.46085416E+01 -1.95672449E-01  1.45181848E+01
  60   60   60     Pb   82  --   1.64171682E+02  7.33944540E+01 -1.14787684E+00  1.45832896E+01
------------------------------------------------------------------------------------------------
  Sum                            5.55877502E+03  1.16890846E+03  1.49880108E-12  4.23999999E+02
```

critic2 took 7.5 s, reading the grids included, with 16 threads (AMD EPYC).

Then they were found with those settings in the hybrid HSE06.

```
       N       E                     dE             d eps       ncg     rms          rms(c)
DAV:   1    -0.537411362780E+03   -0.53741E+03   -0.17813E+01   688   0.334E+01    0.762E+00
DAV:   2    -0.537312983824E+03    0.98379E-01   -0.88934E-01   816   0.596E+00    0.973E+00
DAV:   3    -0.537168504174E+03    0.14448E+00   -0.20215E-01   832   0.415E+00    0.856E+00
DAV:   4    -0.537118672819E+03    0.49831E-01   -0.90372E-02   864   0.244E+00    0.696E+00
DAV:   5    -0.537100965568E+03    0.17707E-01   -0.26048E-02   544   0.135E+00    0.533E+00
DAV:   6    -0.537094159659E+03    0.68059E-02   -0.11322E-02   544   0.768E-01    0.415E+00
DAV:   7    -0.537091562796E+03    0.25969E-02   -0.46119E-03   432   0.465E-01    0.317E+00
DAV:   8    -0.537090478262E+03    0.10845E-02   -0.17434E-03   352   0.302E-01    0.242E+00
DAV:   9    -0.537090033296E+03    0.44497E-03   -0.10671E-03   288   0.237E-01    0.183E+00
DAV:  10    -0.537089848336E+03    0.18496E-03   -0.74485E-04   288   0.188E-01    0.140E+00
DAV:  11    -0.537089791199E+03    0.57137E-04   -0.62045E-04   288   0.148E-01    0.107E+00
DAV:  12    -0.537089789880E+03    0.13189E-05   -0.47828E-04   288   0.132E-01    0.814E-01
DAV:  13    -0.537089797763E+03   -0.78828E-05   -0.32277E-04   288   0.124E-01    0.621E-01
DAV:  14    -0.537089812292E+03   -0.14529E-04   -0.24437E-04   288   0.941E-02
   1 F= -.53708981E+03 E0= -.53708981E+03  d E =-.463425E-80
```

```
* Integrated atomic properties
# Integrable properties 1 to 4
# Id   cp   ncp   Name  Z   mult     Volume            Pop             Lap          electrons
  1    1    1      O    8   --   1.09437473E+02  9.51891672E+00 -4.90590634E-02  7.51219118E+00
  2    2    2      O    8   --   1.00625468E+02  9.61029664E+00  9.13469314E-02  7.64546533E+00
  3    3    3      O    8   --   1.06226881E+02  9.56232126E+00  3.70270257E-01  7.55736608E+00
  4    4    4      O    8   --   9.73834883E+01  9.59647656E+00  4.70170188E-01  7.64579382E+00
  5    5    5      O    8   --   9.89733293E+01  9.70569769E+00 -4.85685419E-01  7.55051375E+00
  6    6    6      O    8   --   1.03319339E+02  9.61296696E+00  4.16690157E-01  7.52802628E+00
  7    7    7      O    8   --   1.05844774E+02  9.52141113E+00 -2.78067828E+00  7.52771480E+00
  8    8    8      O    8   --   1.04010090E+02  9.56638894E+00  7.89229188E-01  7.50063831E+00
  9    9    9      O    8   --   1.05669282E+02  9.58356185E+00  6.06599184E-01  7.49536295E+00
  10   10   10     O    8   --   1.09899530E+02  9.75920801E+00  2.11192670E+00  7.58054476E+00
  11   11   11     O    8   --   1.10465120E+02  9.83028007E+00  1.40946927E+00  7.64555739E+00
  12   12   12     O    8   --   1.13054779E+02  9.56642295E+00  5.18780692E+00  7.64279329E+00
  13   13   13     O    8   --   1.03487743E+02  9.49415518E+00  7.41173996E-02  7.54725840E+00
  14   14   14     O    8   --   9.94644269E+01  9.80790173E+00  7.01594001E-01  7.64329173E+00
  15   15   15     O    8   --   1.03980018E+02  9.50143632E+00  1.28406590E+01  7.55390483E+00
  16   16   16     O    8   --   1.03165337E+02  9.51656280E+00  9.15644107E-01  7.50608523E+00
  17   17   17     O    8   --   9.92768421E+01  9.56893540E+00 -2.44930624E-01  7.64603393E+00
  18   18   18     O    8   --   1.02112112E+02  9.54438606E+00 -4.13983189E+00  7.54382786E+00
  19   19   19     O    8   --   1.10922037E+02  9.49048262E+00  1.99506908E-01  7.53826083E+00
  20   20   20     O    8   --   1.03675245E+02  9.55393321E+00 -1.22177371E+00  7.54046611E+00
  21   21   21     O    8   --   1.11587940E+02  9.44457934E+00 -7.05680934E-03  7.51400630E+00
  22   22   22     O    8   --   9.60917664E+01  9.94323087E+00 -5.03705225E-01  7.64551564E+00
  23   23   23     O    8   --   9.75521901E+01  9.50773962E+00  6.96600747E-02  7.51892431E+00
  24   24   24     O    8   --   9.99376753E+01  9.61849661E+00 -6.47241854E-01  7.64184278E+00
  25   25   25     O    8   --   1.04277109E+02  9.51112732E+00  6.93905313E-01  7.51922909E+00
  26   26   26     O    8   --   1.07749913E+02  9.51503432E+00  6.71117076E-01  7.52340607E+00
  27   27   27     O    8   --   1.07082737E+02  9.56736028E+00  9.28102607E-01  7.49713710E+00
  28   28   28     O    8   --   1.10592571E+02  9.53939688E+00  3.71814188E+00  7.54226343E+00
  29   29   29     O    8   --   1.13232081E+02  9.72999955E+00 -2.89900741E+00  7.64622180E+00
  30   30   30     O    8   --   1.13844127E+02  9.72798964E+00  2.14234551E+00  7.64343723E+00
  31   31   31     O    8   --   1.07483643E+02  9.62885816E+00  5.73496699E-01  7.59029256E+00
  32   32   32     O    8   --   9.92242168E+01  9.59207330E+00  6.24397476E-02  7.64146534E+00
  33   33   33     O    8   --   1.02723864E+02  9.47729647E+00  2.53020302E-01  7.53288686E+00
  34   34   34     O    8   --   1.05167539E+02  9.53398769E+00 -1.97123830E+00  7.52488845E+00
  35   35   35     O    8   --   1.00402430E+02  9.69575170E+00 -1.51534065E+00  7.64976944E+00
  36   36   36     O    8   --   1.01286368E+02  9.55125533E+00 -5.77115998E-01  7.53428525E+00
  37   37   37     Si   14  --   2.09496791E+01  1.03535830E+01 -9.62812940E-01  8.18320308E-01
  38   38   38     Si   14  --   2.10628620E+01  1.10165324E+01 -1.18335767E+00  8.28471492E-01
  39   39   39     Si   14  --   2.10349747E+01  1.04516495E+01 -2.17306189E-01  8.22919012E-01
  40   40   40     Si   14  --   2.09255295E+01  1.06035640E+01 -4.05478983E-01  8.24056834E-01
  41   41   41     Si   14  --   2.09478727E+01  1.07008830E+01  1.92810930E+00  8.26043735E-01
  42   42   42     Si   14  --   2.11221041E+01  1.08190213E+01  6.34065171E-02  8.30056643E-01
  43   43   43     Si   14  --   2.09905534E+01  1.04092244E+01 -2.55286941E-01  8.24399954E-01
  44   44   44     Si   14  --   2.10316372E+01  1.02868126E+01 -4.40105875E-03  8.27638893E-01
  45   45   45     Si   14  --   2.10466927E+01  1.02977584E+01 -6.45187011E-01  8.21717786E-01
  46   46   46     Si   14  --   2.06332447E+01  1.10477492E+01 -1.00792761E+00  8.24080462E-01
  47   47   47     Si   14  --   2.08687215E+01  1.05829275E+01 -3.20481621E-01  8.25196663E-01
  48   48   48     Si   14  --   2.10658357E+01  1.04207193E+01  2.57824933E-01  8.29246021E-01
  49   49   49     Sr   38  --   1.08815762E+02  3.46618628E+01  1.18283116E+00  8.32921590E+00
  50   50   50     Sr   38  --   1.09510389E+02  3.51999467E+01 -5.23889642E-01  8.32526798E+00
  51   51   51     Sr   38  --   1.17382626E+02  3.78172024E+01 -4.36916294E-01  8.33754545E+00
  52   52   52     Sr   38  --   1.10099780E+02  3.46799267E+01  4.21960457E-01  8.32500953E+00
  53   53   53     Cd   48  --   9.97467014E+01  4.44853781E+01 -1.66875936E-01  1.05908722E+01
  54   54   54     Cd   48  --   1.00340145E+02  4.43243564E+01 -1.99477874E-01  1.05897605E+01
  55   55   55     Pb   82  --   1.45740387E+02  7.69304516E+01 -5.38491858E+00  1.45051935E+01
  56   56   56     Pb   82  --   1.57086351E+02  9.34550188E+01 -1.04885288E+01  1.45228338E+01
  57   57   57     Pb   82  --   1.46854757E+02  7.34083120E+01 -1.50643740E-01  1.45173414E+01
  58   58   58     Pb   82  --   1.45135998E+02  7.35351014E+01  1.76116469E+00  1.45130645E+01
  59   59   59     Pb   82  --   1.34886429E+02  7.45704536E+01 -9.13941765E-02  1.44805429E+01
  60   60   60     Pb   82  --   1.62266501E+02  7.33544585E+01 -1.42500626E+00  1.45445349E+01
------------------------------------------------------------------------------------------------
  Sum                            5.55877502E+03  1.16890881E+03  5.47162315E-12  4.23999999E+02
```

The error bar is the root of the sum of the squares of the two changes in each element's mean. It covers the settings and the choice between these two functionals, and not the choice of how to divide space.

| Element | First run (e) | Lighter settings (e) | HSE06 (e) | ± |
| --- | --- | --- | --- | --- |
| Sr | +1.662 | +1.662 | +1.671 | 0.009 |
| Cd | +1.393 | +1.394 | +1.410 | 0.016 |
| Si | +3.203 | +3.191 | +3.175 | 0.020 |
| Pb | +1.448 | +1.448 | +1.486 | 0.038 |
| O | -1.571 | -1.567 | -1.570 | 0.005 |

Hirshfeld's rule divides space otherwise. It shares the density at each point among the atoms in proportion to their free, neutral densities, and usually gives smaller charges. Here it was applied to the smooth valence density of the first run.

```
* Integrated atomic properties
# Integrable properties 1 to 4
# Id   cp   ncp   Name  Z   mult     Volume            Pop             Lap          electrons
  1    1    1      O    8   --   5.91201136E+01  8.43633116E+00 -2.67567235E+00  6.33156579E+00
  2    2    2      O    8   --   5.33694243E+01  8.28017782E+00 -3.19059699E+00  6.23646184E+00
  3    3    3      O    8   --   5.77339442E+01  8.35709089E+00 -2.82154961E+00  6.34359677E+00
  4    4    4      O    8   --   5.26114981E+01  8.24944546E+00 -3.14876723E+00  6.23792664E+00
  5    5    5      O    8   --   5.59312938E+01  8.35362265E+00 -2.75228879E+00  6.34249361E+00
  6    6    6      O    8   --   5.70130151E+01  8.57554676E+00 -2.74811726E+00  6.34256696E+00
  7    7    7      O    8   --   5.85164992E+01  8.33267032E+00 -2.66953191E+00  6.34712682E+00
  8    8    8      O    8   --   5.73962220E+01  8.46854930E+00 -2.67990594E+00  6.32708456E+00
  9    9    9      O    8   --   5.90591689E+01  8.32142546E+00 -2.60943555E+00  6.32345551E+00
  10   10   10     O    8   --   5.91317927E+01  8.35235531E+00 -2.77733762E+00  6.36571292E+00
  11   11   11     O    8   --   5.91224281E+01  8.39374396E+00 -3.04540299E+00  6.25629931E+00
  12   12   12     O    8   --   5.95022193E+01  8.29981585E+00 -3.04218672E+00  6.25148624E+00
  13   13   13     O    8   --   5.70809457E+01  8.36648114E+00 -2.77724501E+00  6.33777312E+00
  14   14   14     O    8   --   5.30714680E+01  8.29278666E+00 -3.19037257E+00  6.23093663E+00
  15   15   15     O    8   --   5.69248131E+01  8.34696177E+00 -2.82795334E+00  6.33227899E+00
  16   16   16     O    8   --   5.81399604E+01  8.33763336E+00 -2.63105966E+00  6.34136816E+00
  17   17   17     O    8   --   5.32198214E+01  8.25141471E+00 -3.14971458E+00  6.23815420E+00
  18   18   18     O    8   --   5.64116340E+01  8.39447621E+00 -2.83029217E+00  6.32571358E+00
  19   19   19     O    8   --   5.94493127E+01  8.35843193E+00 -2.67879728E+00  6.34651115E+00
  20   20   20     O    8   --   5.75946611E+01  8.43105406E+00 -2.74966982E+00  6.34753580E+00
  21   21   21     O    8   --   6.14325929E+01  8.46863328E+00 -2.65708416E+00  6.34145327E+00
  22   22   22     O    8   --   5.17515694E+01  8.27259852E+00 -3.21742591E+00  6.22816725E+00
  23   23   23     O    8   --   5.54295902E+01  8.34025027E+00 -2.72565657E+00  6.32718531E+00
  24   24   24     O    8   --   5.28382336E+01  8.23684736E+00 -3.20931803E+00  6.23130124E+00
  25   25   25     O    8   --   5.80408021E+01  8.32906442E+00 -2.66732927E+00  6.34230271E+00
  26   26   26     O    8   --   5.77702606E+01  8.34801718E+00 -2.74202711E+00  6.32867438E+00
  27   27   27     O    8   --   5.98328164E+01  8.34500720E+00 -2.60837359E+00  6.33031647E+00
  28   28   28     O    8   --   5.89460655E+01  8.36882759E+00 -2.76351595E+00  6.33697981E+00
  29   29   29     O    8   --   5.99866729E+01  8.26292534E+00 -3.03229107E+00  6.25471743E+00
  30   30   30     O    8   --   6.11389999E+01  8.27579933E+00 -2.98839647E+00  6.26086059E+00
  31   31   31     O    8   --   5.78363820E+01  8.35957861E+00 -2.86691919E+00  6.34602934E+00
  32   32   32     O    8   --   5.32348867E+01  8.29766873E+00 -3.15128223E+00  6.23880921E+00
  33   33   33     O    8   --   5.69032023E+01  8.31293970E+00 -2.75697204E+00  6.33537339E+00
  34   34   34     O    8   --   5.83028400E+01  8.35166282E+00 -2.69211258E+00  6.34146977E+00
  35   35   35     O    8   --   5.30905533E+01  8.23919830E+00 -3.19072510E+00  6.23331328E+00
  36   36   36     O    8   --   5.62645021E+01  8.41843725E+00 -2.77945194E+00  6.33160579E+00
  37   37   37     Si   14  --   1.11006090E+02  1.35406483E+01  5.59686639E+00  3.60988851E+00
  38   38   38     Si   14  --   1.01127134E+02  1.33745049E+01  5.51920683E+00  3.60280169E+00
  39   39   39     Si   14  --   1.09266921E+02  1.33414686E+01  5.56177155E+00  3.60370025E+00
  40   40   40     Si   14  --   1.07675446E+02  1.34110009E+01  5.51660117E+00  3.61394482E+00
  41   41   41     Si   14  --   1.02532448E+02  1.33095094E+01  5.51251146E+00  3.60773450E+00
  42   42   42     Si   14  --   1.07321106E+02  1.37414504E+01  5.61846261E+00  3.63387559E+00
  43   43   43     Si   14  --   1.09448704E+02  1.34109525E+01  5.58103729E+00  3.61293136E+00
  44   44   44     Si   14  --   1.01234914E+02  1.36941178E+01  5.51708517E+00  3.60401151E+00
  45   45   45     Si   14  --   1.11676341E+02  1.33334050E+01  5.62859839E+00  3.62086280E+00
  46   46   46     Si   14  --   1.07869277E+02  1.40860549E+01  5.55839449E+00  3.63407690E+00
  47   47   47     Si   14  --   1.02849449E+02  1.40209847E+01  5.47260544E+00  3.60717157E+00
  48   48   48     Si   14  --   1.07970194E+02  1.35393818E+01  5.58011870E+00  3.62824617E+00
  49   49   49     Sr   38  --   1.80824073E+02  3.60087716E+01  4.25010523E+00  9.60324450E+00
  50   50   50     Sr   38  --   1.82836432E+02  3.61528141E+01  4.25314757E+00  9.60235396E+00
  51   51   51     Sr   38  --   2.05128235E+02  3.66605840E+01  4.08393690E+00  9.58632862E+00
  52   52   52     Sr   38  --   1.85608852E+02  3.64717350E+01  4.40540415E+00  9.63124211E+00
  53   53   53     Cd   48  --   1.43264207E+02  4.57647636E+01  1.97462056E+00  1.14061745E+01
  54   54   54     Cd   48  --   1.44971433E+02  4.62337724E+01  2.08819319E+00  1.14242325E+01
  55   55   55     Pb   82  --   1.95307969E+02  7.81050131E+01  2.52912927E+00  1.53810073E+01
  56   56   56     Pb   82  --   2.03945443E+02  8.06047956E+01  2.41583436E+00  1.53614968E+01
  57   57   57     Pb   82  --   1.97530373E+02  7.65576673E+01  2.66679236E+00  1.54266692E+01
  58   58   58     Pb   82  --   1.95463563E+02  7.55812723E+01  2.60119035E+00  1.54103343E+01
  59   59   59     Pb   82  --   1.82674133E+02  8.93429745E+01  2.75638304E+00  1.54027339E+01
  60   60   60     Pb   82  --   2.08042078E+02  8.04096305E+01  2.35678213E+00  1.53703302E+01
------------------------------------------------------------------------------------------------
  Sum                            5.55877502E+03  1.18112474E+03  4.40712355E-10  4.24000001E+02
```

critic2 took 20.4 s, reading the grids included, with 16 threads (Intel(R) Xeon(R) Processor).

| Element | Valence | Mean N | Hirshfeld charge (e) | Bader charge (e) |
| --- | --- | --- | --- | --- |
| Sr | 10 | 9.606 | +0.394 | +1.662 |
| Cd | 12 | 11.415 | +0.585 | +1.393 |
| Si | 4 | 3.615 | +0.385 | +3.203 |
| Pb | 16 | 15.392 | +0.608 | +1.448 |
| O | 6 | 6.306 | -0.306 | -1.571 |

The nominal charges are oxidation states that were assumed with the composition, and not calculated, so they need not be this structure's. Against them the mean Bader charges are Sr +1.66 for +2 (83%), Cd +1.39 for +2 (70%), Si +3.20 for +4 (80%), Pb +1.45 for +2 (72%) and O -1.57 for -2 (79%).

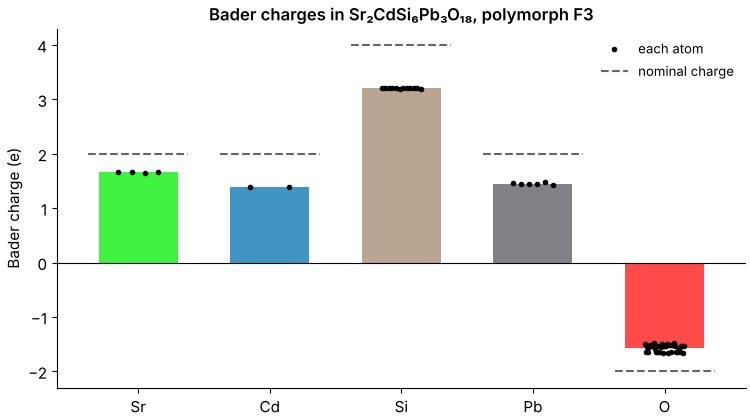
The Bader charge of each atom (dots) and each element's mean (bars), with the assumed nominal charges (dashed).

Neighbours are pairs with no third atom in the sphere that they span, and within 1.2 times either atom's nearest distance, with each distance scaled by the two covalent radii. A contact with under a fifth of the density of the densest one between the same elements is left out, as is one whose line dips twice. Along each pair's straight line the density of all electrons was interpolated, and its least value found. That lies close to the bond critical point of an unbent bond. It is low where closed shells touch, and higher where electrons are shared. Its place divides the distance into two radii.

| Pair | Distance (Å) | In the cell | Least density (e/Å³) | First radius (Å) | Second radius (Å) |
| --- | --- | --- | --- | --- | --- |
| Si8–O5 | 1.593 | 1 | 1.182 | 0.67 | 0.92 |
| Si11–O31 | 1.595 | 1 | 1.173 | 0.67 | 0.93 |
| Si1–O19 | 1.598 | 1 | 1.165 | 0.67 | 0.93 |
| Si11–O36 | 1.598 | 1 | 1.159 | 0.67 | 0.93 |
| Si5–O18 | 1.600 | 1 | 1.155 | 0.67 | 0.93 |
| Si10–O21 | 1.603 | 1 | 1.139 | 0.67 | 0.93 |
| Si2–O15 | 1.605 | 1 | 1.142 | 0.67 | 0.93 |
| Si2–O23 | 1.605 | 1 | 1.148 | 0.67 | 0.93 |
| Si4–O28 | 1.605 | 1 | 1.140 | 0.67 | 0.93 |
| Si5–O13 | 1.605 | 1 | 1.146 | 0.67 | 0.93 |
| Si10–O10 | 1.605 | 1 | 1.149 | 0.67 | 0.93 |
| Si6–O9 | 1.607 | 1 | 1.143 | 0.67 | 0.93 |
| Si8–O33 | 1.608 | 1 | 1.129 | 0.68 | 0.93 |
| Si7–O20 | 1.611 | 1 | 1.131 | 0.68 | 0.93 |
| Si9–O7 | 1.611 | 1 | 1.134 | 0.68 | 0.93 |
| Si3–O25 | 1.613 | 1 | 1.127 | 0.68 | 0.94 |
| Si3–O26 | 1.615 | 1 | 1.118 | 0.68 | 0.94 |
| Si7–O1 | 1.615 | 1 | 1.118 | 0.68 | 0.94 |
| Si4–O3 | 1.616 | 1 | 1.116 | 0.68 | 0.94 |
| Si1–O6 | 1.617 | 1 | 1.108 | 0.68 | 0.94 |
| Si12–O27 | 1.617 | 1 | 1.116 | 0.68 | 0.94 |
| Si9–O8 | 1.618 | 1 | 1.106 | 0.68 | 0.94 |
| Si12–O34 | 1.619 | 1 | 1.112 | 0.68 | 0.94 |
| Si6–O16 | 1.621 | 1 | 1.106 | 0.66 | 0.96 |
| Si4–O11 | 1.651 | 1 | 0.996 | 0.68 | 0.97 |
| Si7–O29 | 1.655 | 1 | 0.987 | 0.68 | 0.98 |
| Si10–O4 | 1.655 | 1 | 0.981 | 0.68 | 0.98 |
| Si4–O22 | 1.656 | 1 | 0.982 | 0.68 | 0.98 |
| Si6–O17 | 1.656 | 1 | 0.979 | 0.68 | 0.98 |
| Si1–O11 | 1.657 | 1 | 0.979 | 0.68 | 0.98 |
| Si9–O30 | 1.658 | 1 | 0.981 | 0.68 | 0.98 |
| Si12–O35 | 1.658 | 1 | 0.976 | 0.68 | 0.98 |
| Si9–O32 | 1.661 | 1 | 0.967 | 0.68 | 0.98 |
| Si10–O29 | 1.661 | 1 | 0.972 | 0.68 | 0.98 |
| Si3–O14 | 1.662 | 1 | 0.968 | 0.68 | 0.98 |
| Si12–O30 | 1.662 | 1 | 0.971 | 0.68 | 0.98 |
| Si3–O12 | 1.666 | 1 | 0.962 | 0.68 | 0.98 |
| Si6–O12 | 1.667 | 1 | 0.962 | 0.68 | 0.98 |
| Si5–O17 | 1.669 | 1 | 0.948 | 0.68 | 0.98 |
| Si8–O4 | 1.669 | 1 | 0.949 | 0.68 | 0.98 |
| Si11–O32 | 1.669 | 1 | 0.946 | 0.68 | 0.98 |
| Si7–O24 | 1.670 | 1 | 0.953 | 0.68 | 0.99 |
| Si2–O22 | 1.671 | 1 | 0.942 | 0.69 | 0.99 |
| Si5–O14 | 1.671 | 1 | 0.946 | 0.69 | 0.99 |
| Si1–O2 | 1.677 | 1 | 0.934 | 0.69 | 0.99 |
| Si11–O35 | 1.679 | 1 | 0.924 | 0.69 | 0.99 |
| Si2–O2 | 1.680 | 1 | 0.928 | 0.69 | 0.99 |
| Si8–O24 | 1.690 | 1 | 0.903 | 0.69 | 1.00 |
| Cd2–O25 | 2.236 | 1 | 0.426 | 1.16 | 1.07 |
| Cd1–O9 | 2.263 | 1 | 0.394 | 1.18 | 1.09 |
| Cd1–O7 | 2.272 | 1 | 0.391 | 1.18 | 1.09 |
| Cd2–O16 | 2.298 | 1 | 0.369 | 1.19 | 1.10 |
| Cd1–O34 | 2.300 | 1 | 0.368 | 1.20 | 1.10 |
| Cd2–O27 | 2.306 | 1 | 0.359 | 1.20 | 1.11 |
| Cd2–O8 | 2.311 | 1 | 0.354 | 1.20 | 1.11 |
| Cd1–O5 | 2.343 | 1 | 0.328 | 1.22 | 1.12 |
| Cd1–O19 | 2.366 | 1 | 0.316 | 1.23 | 1.14 |
| Cd2–O23 | 2.421 | 1 | 0.274 | 1.26 | 1.16 |
| Cd1–O26 | 2.453 | 1 | 0.257 | 1.28 | 1.18 |
| Cd2–O1 | 2.500 | 1 | 0.237 | 1.30 | 1.20 |
| Pb3–O21 | 2.262 | 1 | 0.481 | 1.20 | 1.06 |
| Pb6–O33 | 2.324 | 1 | 0.424 | 1.23 | 1.09 |
| Pb4–O36 | 2.330 | 1 | 0.413 | 1.23 | 1.10 |
| Pb1–O18 | 2.345 | 1 | 0.401 | 1.24 | 1.10 |
| Pb4–O20 | 2.348 | 1 | 0.406 | 1.24 | 1.10 |
| Pb4–O28 | 2.352 | 1 | 0.392 | 1.25 | 1.11 |
| Pb3–O6 | 2.362 | 1 | 0.394 | 1.25 | 1.11 |
| Pb5–O23 | 2.378 | 1 | 0.381 | 1.26 | 1.12 |
| Pb1–O1 | 2.405 | 1 | 0.355 | 1.27 | 1.13 |
| Pb2–O15 | 2.407 | 1 | 0.353 | 1.28 | 1.13 |
| Pb1–O3 | 2.416 | 1 | 0.351 | 1.28 | 1.14 |
| Pb6–O9 | 2.431 | 1 | 0.349 | 1.29 | 1.14 |
| Pb2–O27 | 2.455 | 1 | 0.334 | 1.30 | 1.15 |
| Pb6–O26 | 2.455 | 1 | 0.331 | 1.30 | 1.15 |
| Pb5–O16 | 2.498 | 1 | 0.300 | 1.32 | 1.17 |
| Pb5–O13 | 2.538 | 1 | 0.274 | 1.35 | 1.19 |
| Pb3–O8 | 2.552 | 1 | 0.266 | 1.35 | 1.20 |
| Pb2–O8 | 2.560 | 1 | 0.267 | 1.36 | 1.20 |
| Pb5–O6 | 2.585 | 1 | 0.248 | 1.37 | 1.21 |
| Pb3–O13 | 2.607 | 1 | 0.234 | 1.38 | 1.23 |
| Pb1–O21 | 2.649 | 1 | 0.224 | 1.40 | 1.25 |
| Pb2–O34 | 2.695 | 1 | 0.204 | 1.43 | 1.27 |
| Pb2–O7 | 2.704 | 1 | 0.201 | 1.43 | 1.27 |
| Pb4–O6 | 2.712 | 1 | 0.197 | 1.44 | 1.27 |
| Pb6–O25 | 2.717 | 1 | 0.195 | 1.44 | 1.28 |
| Pb5–O36 | 2.767 | 1 | 0.179 | 1.47 | 1.30 |
| Pb2–O28 | 2.781 | 1 | 0.173 | 1.47 | 1.31 |
| Pb1–O10 | 2.789 | 1 | 0.170 | 1.48 | 1.31 |
| Pb5–O4 | 2.800 | 1 | 0.158 | 1.51 | 1.29 |
| Pb5–O32 | 2.832 | 1 | 0.143 | 1.50 | 1.33 |
| Sr3–O10 | 2.405 | 1 | 0.300 | 1.25 | 1.15 |
| Sr3–O19 | 2.423 | 1 | 0.284 | 1.26 | 1.16 |
| Sr3–O26 | 2.492 | 1 | 0.245 | 1.30 | 1.20 |
| Sr2–O5 | 2.521 | 1 | 0.232 | 1.31 | 1.21 |
| Sr3–O3 | 2.539 | 1 | 0.228 | 1.32 | 1.22 |
| Sr4–O33 | 2.542 | 1 | 0.218 | 1.32 | 1.22 |
| Sr4–O20 | 2.551 | 1 | 0.213 | 1.33 | 1.22 |
| Sr2–O7 | 2.552 | 1 | 0.217 | 1.33 | 1.22 |
| Sr4–O25 | 2.552 | 1 | 0.215 | 1.33 | 1.22 |
| Sr1–O31 | 2.559 | 1 | 0.213 | 1.33 | 1.23 |
| Sr3–O31 | 2.559 | 1 | 0.210 | 1.33 | 1.23 |
| Sr1–O34 | 2.562 | 1 | 0.212 | 1.33 | 1.23 |
| Sr2–O10 | 2.566 | 1 | 0.210 | 1.33 | 1.23 |
| Sr4–O13 | 2.569 | 1 | 0.207 | 1.34 | 1.23 |
| Sr1–O5 | 2.570 | 1 | 0.212 | 1.34 | 1.23 |
| Sr1–O15 | 2.579 | 1 | 0.203 | 1.34 | 1.24 |
| Sr2–O31 | 2.583 | 1 | 0.202 | 1.34 | 1.24 |
| Sr4–O36 | 2.601 | 1 | 0.195 | 1.35 | 1.25 |
| Sr3–O28 | 2.604 | 1 | 0.199 | 1.35 | 1.25 |
| Sr1–O3 | 2.606 | 1 | 0.191 | 1.36 | 1.25 |
| Sr4–O23 | 2.656 | 1 | 0.174 | 1.38 | 1.27 |
| Sr1–O18 | 2.659 | 1 | 0.172 | 1.38 | 1.28 |
| Sr2–O18 | 2.662 | 1 | 0.171 | 1.38 | 1.28 |
| Sr2–O2 | 2.677 | 1 | 0.155 | 1.39 | 1.28 |
| Sr1–O24 | 2.681 | 1 | 0.153 | 1.39 | 1.29 |
| Sr4–O22 | 2.683 | 1 | 0.152 | 1.40 | 1.29 |
| Sr1–O14 | 2.703 | 1 | 0.145 | 1.41 | 1.30 |
| Sr4–O35 | 2.717 | 1 | 0.141 | 1.41 | 1.30 |
| Sr2–O15 | 2.729 | 1 | 0.148 | 1.42 | 1.31 |
| Sr2–O17 | 2.757 | 1 | 0.128 | 1.43 | 1.32 |
| Si12–Pb4 | 3.332 | 1 | 0.090 | 1.57 | 1.77 |
| Si6–Pb1 | 3.337 | 1 | 0.087 | 1.57 | 1.77 |

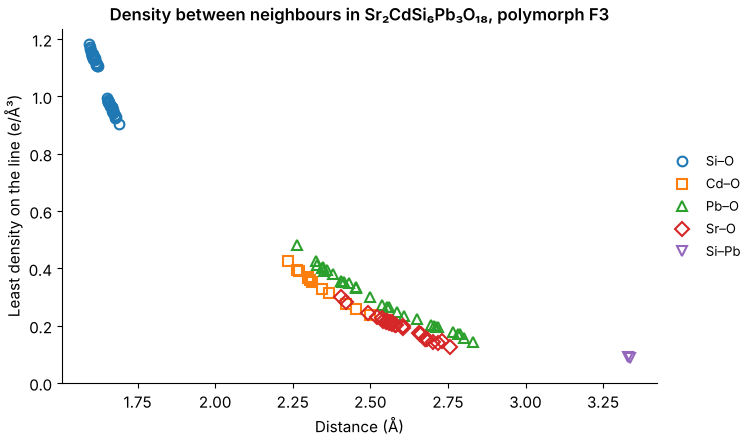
The least electron density on the straight line between each pair of neighbours, against their distance.

This is the density in e/Å³ along the densest contact of each pair of elements, against the share of the way from the first atom to the second.

| Share | Si–O, 1.59 Å | Cd–O, 2.24 Å | Pb–O, 2.26 Å | Sr–O, 2.40 Å | Si–Pb, 3.33 Å |
| --- | --- | --- | --- | --- | --- |
| 0.15 | 37 | 24.2 | 44.9 | 20.4 | 1.86 |
| 0.20 | 15.6 | 15.7 | 18.6 | 5.65 | 0.439 |
| 0.25 | 6.3 | 8.44 | 9.3 | 3.16 | 0.26 |
| 0.30 | 2.73 | 4.03 | 4.44 | 2.01 | 0.194 |
| 0.35 | 1.52 | 1.91 | 2.16 | 1.2 | 0.143 |
| 0.40 | 1.2 | 0.965 | 1.13 | 0.694 | 0.108 |
| 0.45 | 1.23 | 0.569 | 0.681 | 0.421 | 0.0908 |
| 0.50 | 1.42 | 0.434 | 0.506 | 0.31 | 0.0952 |
| 0.55 | 1.73 | 0.448 | 0.489 | 0.316 | 0.129 |
| 0.60 | 2.18 | 0.582 | 0.601 | 0.423 | 0.209 |
| 0.65 | 2.8 | 0.875 | 0.872 | 0.662 | 0.383 |
| 0.70 | 3.65 | 1.41 | 1.39 | 1.12 | 0.771 |
| 0.75 | 4.72 | 2.31 | 2.27 | 1.95 | 1.78 |
| 0.80 | 6 | 3.76 | 3.69 | 3.35 | 4.84 |
| 0.85 | 8.34 | 5.75 | 5.67 | 5.45 | 13.9 |

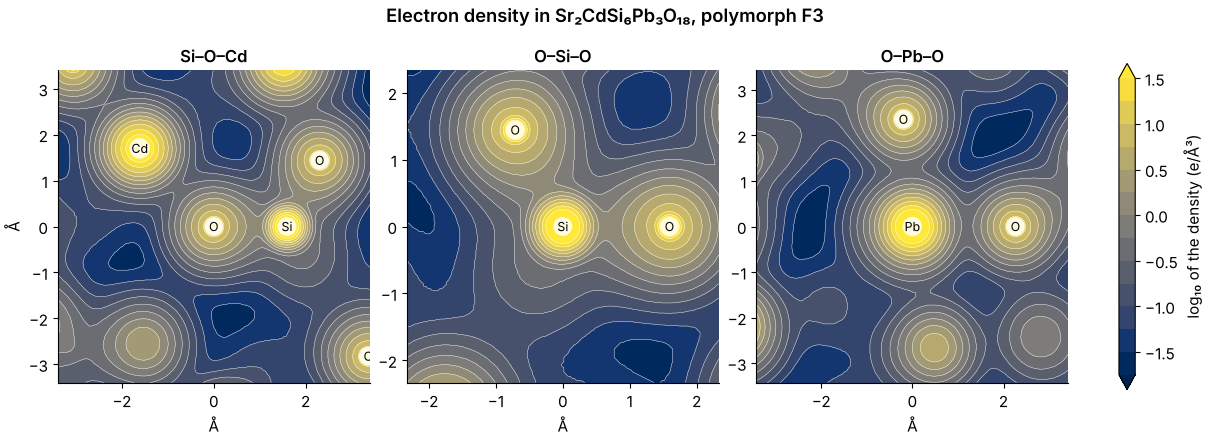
The density of all electrons in planes through Si–O–Cd, O–Si–O and O–Pb–O, with contours a quarter of a decade apart. Atoms within 0.35 Å of a plane are labelled.

The electron localisation function, ELF, is near 1 where electrons pair, 0.5 in a uniform gas, and near 0 between closed shells. It was found from the smooth valence orbitals on a grid of 54×60×64 points, so it is only qualitative near a nucleus, and means nothing inside the cores. These are its values along the same lines.

| Share | Si–O | Cd–O | Pb–O | Sr–O | Si–Pb |
| --- | --- | --- | --- | --- | --- |
| 0.25 | 0.37 | 0.06 | 0.15 | 0.87 | 0.16 |
| 0.30 | 0.56 | 0.14 | 0.17 | 0.87 | 0.17 |
| 0.35 | 0.69 | 0.20 | 0.26 | 0.81 | 0.14 |
| 0.40 | 0.77 | 0.21 | 0.32 | 0.58 | 0.10 |
| 0.45 | 0.81 | 0.15 | 0.28 | 0.25 | 0.07 |
| 0.50 | 0.84 | 0.12 | 0.20 | 0.10 | 0.08 |
| 0.55 | 0.85 | 0.22 | 0.22 | 0.14 | 0.19 |
| 0.60 | 0.85 | 0.48 | 0.43 | 0.39 | 0.37 |
| 0.65 | 0.83 | 0.73 | 0.69 | 0.69 | 0.49 |
| 0.70 | 0.79 | 0.83 | 0.82 | 0.83 | 0.52 |
| 0.75 | 0.72 | 0.84 | 0.84 | 0.86 | 0.40 |

| Pair | Mean ELF where the density is least |
| --- | --- |
| Si–O | 0.80 |
| Cd–O | 0.11 |
| Pb–O | 0.13 |
| Sr–O | 0.07 |
| Si–Pb | 0.06 |

Only the outer shell of Si counts in this ELF, which raises it beside that element even where a bond is ionic. A high value there doesn't show covalent bonding.

Its maxima above 0.6 that lie over 0.45 Å from every nucleus mark bonding pairs, lone pairs, or the closed outer shell of an anion or a cation. One this close to a heavy atom can lie inside its core. In a void with almost no density the function is unreliable. Those over 0.5 Å beyond the nearest atom's covalent radius aren't listed. This is the highest beside each site.

| Nearest site | ELF | Fractional position | Distance (Å) | Next nearest | Its distance (Å) |
| --- | --- | --- | --- | --- | --- |
| Sr3 | 0.90 | 0.407 0.717 0.453 | 0.70 | O10 | 1.97 |
| Sr1 | 0.89 | 0.611 0.033 0.469 | 0.71 | O24 | 2.08 |
| Sr4 | 0.89 | 0.722 0.017 0.969 | 0.72 | O22 | 2.20 |
| Sr2 | 0.89 | 0.130 0.017 0.422 | 0.71 | O10 | 2.20 |
| O11 | 0.88 | 0.981 0.633 0.297 | 0.62 | Si4 | 2.01 |
| O29 | 0.88 | 0.481 0.633 0.797 | 0.65 | Si10 | 2.05 |
| O22 | 0.88 | 0.722 0.983 0.141 | 0.60 | Si4 | 2.00 |
| O24 | 0.88 | 0.630 0.967 0.625 | 0.62 | Si7 | 2.05 |
| O30 | 0.88 | 0.315 0.517 0.047 | 0.59 | Si9 | 2.00 |
| O2 | 0.88 | 0.130 0.967 0.281 | 0.65 | Si1 | 2.06 |
| O14 | 0.88 | 0.667 0.183 0.594 | 0.63 | Si3 | 1.99 |
| O17 | 0.88 | 0.093 0.183 0.578 | 0.61 | Si6 | 2.01 |
| O4 | 0.88 | 0.222 0.000 0.734 | 0.59 | Si8 | 1.96 |
| O12 | 0.88 | 0.815 0.517 0.578 | 0.61 | Si3 | 1.91 |
| O35 | 0.88 | 0.593 0.183 0.078 | 0.65 | Si11 | 2.03 |
| O32 | 0.87 | 0.167 0.183 0.109 | 0.58 | Si9 | 1.90 |
| O27 | 0.87 | 0.648 0.517 0.016 | 0.59 | Si12 | 2.06 |
| O9 | 0.87 | 0.148 0.517 0.531 | 0.61 | Si6 | 2.00 |
| O21 | 0.87 | 0.167 0.650 0.812 | 0.60 | Si10 | 1.97 |
| O13 | 0.87 | 0.870 0.033 0.844 | 0.57 | Si5 | 2.00 |
| O25 | 0.87 | 0.667 0.283 0.828 | 0.63 | Sr4 | 1.93 |
| O33 | 0.87 | 0.463 0.167 0.812 | 0.58 | Sr4 | 2.03 |
| O34 | 0.87 | 0.574 0.300 0.328 | 0.62 | Sr1 | 1.98 |
| O20 | 0.87 | 0.648 0.883 0.922 | 0.59 | Sr4 | 1.96 |
| O23 | 0.87 | 0.870 0.150 0.984 | 0.61 | Si2 | 2.01 |
| O26 | 0.86 | 0.500 0.533 0.531 | 0.63 | Sr3 | 1.87 |
| O19 | 0.86 | 0.333 0.683 0.344 | 0.60 | Sr3 | 1.84 |
| O36 | 0.86 | 0.463 0.000 0.016 | 0.58 | Si11 | 1.99 |
| O7 | 0.86 | 0.148 0.300 0.328 | 0.58 | Sr2 | 2.02 |
| O15 | 0.86 | 0.907 0.150 0.328 | 0.60 | Si2 | 1.97 |
| O18 | 0.86 | 0.963 0.000 0.516 | 0.59 | Si5 | 1.95 |
| O16 | 0.86 | 0.093 0.367 0.812 | 0.61 | Si6 | 2.05 |
| O28 | 0.86 | 0.611 0.683 0.281 | 0.58 | Si4 | 1.97 |
| O5 | 0.86 | 0.333 0.150 0.484 | 0.60 | Sr2 | 1.94 |
| O10 | 0.86 | 0.315 0.783 0.531 | 0.60 | Sr3 | 1.82 |
| O1 | 0.86 | 0.796 0.633 0.734 | 0.61 | Si7 | 2.05 |
| O3 | 0.86 | 0.704 0.783 0.453 | 0.59 | Si4 | 1.94 |
| O6 | 0.86 | 0.204 0.800 0.047 | 0.61 | Si1 | 2.00 |
| O31 | 0.86 | 0.481 0.000 0.344 | 0.59 | Si11 | 1.99 |
| O8 | 0.86 | 0.981 0.450 0.000 | 0.61 | Cd2 | 1.75 |

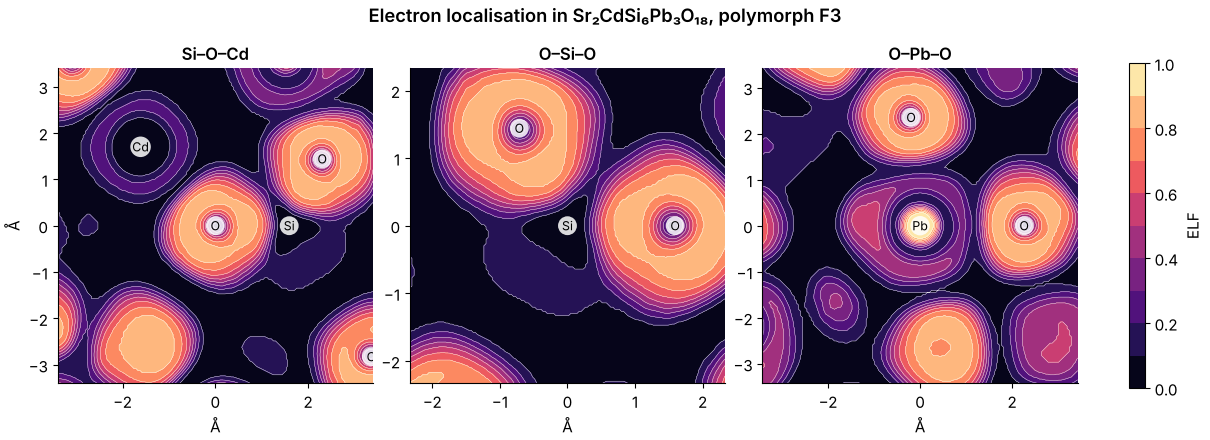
The electron localisation function of the valence electrons in planes through Si–O–Cd, O–Si–O and O–Pb–O. Atoms within 0.35 Å of a plane are labelled, and values inside their cores mean nothing. Any specks or ragged edges where the density is low are numerical noise.

VASP averages an electron's electrostatic energy in the smooth density over a small sphere round each nucleus. Between atoms of one element, a lower energy tends to bind the core electrons more tightly. It isn't a core level, which also feels exchange and correlation, and the true shape of the atom's own shells inside its sphere. So calculated core levels can split by more or less. These are VASP's values in eV, with the atoms in order of atomic number.

```
 average (electrostatic) potential at core
       1-119.4388       2-120.3444       3-119.1431       4-120.2323       5-118.8153
       6-119.2197       7-119.0167       8-119.5676       9-119.3680      10-118.8332
      11-120.2457      12-120.3173      13-119.2697      14-120.3492      15-119.2804
      16-119.2630      17-120.3541      18-119.2672      19-119.1207      20-119.0752
      21-119.2388      22-120.3603      23-119.2483      24-120.2598      25-119.1395
      26-119.5453      27-119.3899      28-119.2614      29-120.1494      30-120.2030
      31-118.8613      32-120.2796      33-119.2696      34-119.0975      35-120.3159
      36-119.1124      37 -87.7507      38 -87.8823      39 -87.8863      40 -87.7565
      41 -87.8275      42 -87.8499      43 -87.7603      44 -87.7035      45 -87.7917
      46 -87.5927      47 -87.6429      48 -87.7989      49 -59.7274      50 -59.7417
      51 -59.6195      52 -59.7348      53 -71.3744      54 -71.5920      55 -56.3857
      56 -56.6944      57 -56.3061      58 -56.2242      59 -56.3256      60 -56.7550
```

| Site | Energy at the core (eV) | Below the element's mean (eV) | Madelung potential of the Bader charges (V) | Of the nominal charges (V) |
| --- | --- | --- | --- | --- |
| Sr1 | -59.727 | +0.02 | -16.54 | -20.69 |
| Sr2 | -59.742 | +0.04 | -16.45 | -20.44 |
| Sr3 | -59.620 | -0.09 | -16.85 | -21.20 |
| Sr4 | -59.735 | +0.03 | -16.83 | -20.96 |
| Cd1 | -71.374 | -0.11 | -17.83 | -24.48 |
| Cd2 | -71.592 | +0.11 | -17.65 | -24.28 |
| Si1 | -87.751 | -0.02 | -37.52 | -46.82 |
| Si2 | -87.882 | +0.11 | -37.44 | -47.08 |
| Si3 | -87.886 | +0.12 | -37.53 | -47.12 |
| Si4 | -87.757 | -0.01 | -37.54 | -46.93 |
| Si5 | -87.828 | +0.06 | -37.52 | -47.12 |
| Si6 | -87.850 | +0.08 | -37.10 | -46.53 |
| Si7 | -87.760 | -0.01 | -37.69 | -47.25 |
| Si8 | -87.704 | -0.07 | -37.61 | -47.25 |
| Si9 | -87.792 | +0.02 | -37.38 | -46.72 |
| Si10 | -87.593 | -0.18 | -37.65 | -46.95 |
| Si11 | -87.643 | -0.13 | -37.64 | -47.09 |
| Si12 | -87.799 | +0.03 | -37.12 | -46.49 |
| Pb1 | -56.386 | -0.06 | -15.10 | -20.36 |
| Pb2 | -56.694 | +0.25 | -14.28 | -19.36 |
| Pb3 | -56.306 | -0.14 | -15.25 | -20.57 |
| Pb4 | -56.224 | -0.22 | -15.12 | -20.32 |
| Pb5 | -56.326 | -0.12 | -15.15 | -20.06 |
| Pb6 | -56.755 | +0.31 | -13.96 | -19.11 |
| O1 | -119.439 | -0.12 | +18.37 | +24.24 |
| O2 | -120.344 | +0.78 | +25.32 | +30.90 |
| O3 | -119.143 | -0.42 | +19.95 | +25.12 |
| O4 | -120.232 | +0.67 | +25.53 | +31.43 |
| O5 | -118.815 | -0.75 | +19.31 | +24.39 |
| O6 | -119.220 | -0.34 | +19.71 | +25.88 |
| O7 | -119.017 | -0.55 | +19.69 | +25.51 |
| O8 | -119.568 | 0.00 | +18.43 | +24.65 |
| O9 | -119.368 | -0.19 | +18.43 | +24.62 |
| O10 | -118.833 | -0.73 | +20.25 | +25.21 |
| O11 | -120.246 | +0.68 | +25.34 | +31.39 |
| O12 | -120.317 | +0.75 | +24.97 | +30.77 |
| O13 | -119.270 | -0.29 | +19.83 | +25.27 |
| O14 | -120.349 | +0.79 | +25.18 | +30.63 |
| O15 | -119.280 | -0.28 | +20.00 | +25.20 |
| O16 | -119.263 | -0.30 | +19.12 | +25.31 |
| O17 | -120.354 | +0.79 | +25.44 | +31.17 |
| O18 | -119.267 | -0.30 | +19.41 | +24.56 |
| O19 | -119.121 | -0.44 | +19.06 | +24.55 |
| O20 | -119.075 | -0.49 | +19.54 | +25.10 |
| O21 | -119.239 | -0.32 | +18.62 | +24.67 |
| O22 | -120.360 | +0.80 | +25.62 | +31.21 |
| O23 | -119.248 | -0.31 | +18.74 | +24.32 |
| O24 | -120.260 | +0.70 | +25.05 | +30.43 |
| O25 | -119.139 | -0.42 | +19.37 | +25.06 |
| O26 | -119.545 | -0.02 | +18.67 | +24.21 |
| O27 | -119.390 | -0.17 | +18.34 | +24.49 |
| O28 | -119.261 | -0.30 | +19.28 | +24.81 |
| O29 | -120.149 | +0.59 | +25.03 | +30.89 |
| O30 | -120.203 | +0.64 | +25.27 | +31.40 |
| O31 | -118.861 | -0.70 | +20.66 | +25.26 |
| O32 | -120.280 | +0.72 | +25.28 | +31.14 |
| O33 | -119.270 | -0.29 | +19.62 | +25.21 |
| O34 | -119.097 | -0.47 | +19.40 | +25.12 |
| O35 | -120.316 | +0.75 | +25.39 | +30.99 |
| O36 | -119.112 | -0.45 | +19.13 | +24.61 |

The Madelung potentials are Ewald sums over point charges at the other nuclei. A higher one binds electrons more tightly, but it leaves out the atom's own charge and the shapes of its neighbours, so it need not follow small shifts. Their energy, E = ½ Σ qV, is -24.50 eV per atom with the Bader charges and -39.14 with the nominal ones.

## Thermal expansion and heat capacity of polymorph F3

The phonons here are calculated in the learned interatomic potential that was used for the structure search.

A harmonic crystal doesn't expand. A real one does because its frequencies change with strain, so that straining it can lower the phonons' free energy at the cost of some elastic energy. Two routes are taken. The first expands to first order about the static structure, which gives every direction. The second finds the least of the free energy over several volumes, which also gives the bulk modulus against temperature, but it keeps the static shape of the cell at each volume. Neither includes the change of frequency that the phonons' own amplitudes bring.

Polymorph F3 is an ensemble of orderings, and the values are those of ordering F3-1 (P1, 60 atoms) alone. It stands for 97% of the weight at 300 K, which is its own and that of any other orderings that weren't calculated and are assigned to it. It is periodic, so disorder among the sites isn't included.

### Polymorph F3

The ordering (P1, 60 atoms) was taken from DFT and relaxed again in the learned potential, since phonons need a structure at rest in the forces that are used. Its volume went from 13.729 to 13.694 Å³ per atom, a change of −0.3%, and the furthest that an atom moved within the cell was 0.072 Å. The conventional cell is then a = 8.486, b = 9.626 and c = 10.746 Å, with α = 72.4°, β = 90.0° and γ = 79.6°.

The force constants come from moving each of the 60 atoms of the primitive cell by ±0.02 Å along three axes, in a supercell of 3180 atoms whose shortest repeat is 36.7 Å. On a mesh of 8×6×6 wave vectors, which avoids Γ, the frequencies reach 32.75 THz and average 12.94 THz. The lowest is 0.27 THz, so none is imaginary.

The mesh's modes are spread as follows, per atom of the crystal. Each mode is divided among the elements by their shares of its kinetic energy.

| Frequency (THz) | All | O | Si | Sr | Cd | Pb |
| --- | --- | --- | --- | --- | --- | --- |
| 0.00 to 1.09 | 0.0140 | 0.0025 | 0.0015 | 0.0016 | 0.0010 | 0.0074 |
| 1.09 to 2.18 | 0.2069 | 0.0204 | 0.0090 | 0.0120 | 0.0135 | 0.1520 |
| 2.18 to 3.28 | 0.2241 | 0.0376 | 0.0147 | 0.0412 | 0.0352 | 0.0953 |
| 3.28 to 4.37 | 0.2128 | 0.0724 | 0.0246 | 0.0625 | 0.0287 | 0.0247 |
| 4.37 to 5.46 | 0.2139 | 0.1125 | 0.0341 | 0.0451 | 0.0118 | 0.0103 |
| 5.46 to 6.55 | 0.1558 | 0.0966 | 0.0275 | 0.0245 | 0.0040 | 0.0032 |
| 6.55 to 7.64 | 0.1218 | 0.0936 | 0.0174 | 0.0062 | 0.0027 | 0.0019 |
| 7.64 to 8.73 | 0.1274 | 0.1071 | 0.0155 | 0.0025 | 0.0012 | 0.0012 |
| 8.73 to 9.83 | 0.1801 | 0.1575 | 0.0196 | 0.0015 | 0.0006 | 0.0010 |
| 9.83 to 10.92 | 0.0940 | 0.0829 | 0.0096 | 0.0008 | 0.0003 | 0.0004 |
| 10.92 to 12.01 | 0.1356 | 0.1088 | 0.0253 | 0.0006 | 0.0003 | 0.0006 |
| 12.01 to 13.10 | 0.0861 | 0.0634 | 0.0216 | 0.0003 | 0.0002 | 0.0005 |
| 13.10 to 14.19 | 0.1613 | 0.1172 | 0.0433 | 0.0003 | 0.0002 | 0.0004 |
| 14.19 to 15.29 | 0.1385 | 0.1097 | 0.0278 | 0.0004 | 0.0002 | 0.0005 |
| 15.29 to 16.38 | 0.0609 | 0.0477 | 0.0126 | 0.0002 | 0.0001 | 0.0002 |
| 16.38 to 17.47 | 0.0582 | 0.0395 | 0.0185 | 0.0000 | 0.0000 | 0.0001 |
| 17.47 to 18.56 | 0.0084 | 0.0059 | 0.0025 | 0.0000 | 0.0000 | 0.0000 |
| 18.56 to 19.65 | 0.0090 | 0.0073 | 0.0017 | 0.0000 | 0.0000 | 0.0000 |
| 19.65 to 20.74 | 0.0576 | 0.0478 | 0.0098 | 0.0000 | 0.0000 | 0.0000 |
| 20.74 to 21.84 | 0.0332 | 0.0161 | 0.0171 | 0.0000 | 0.0000 | 0.0000 |
| 21.84 to 22.93 | 0.1000 | 0.0528 | 0.0471 | 0.0001 | 0.0000 | 0.0000 |
| 22.93 to 24.02 | 0.0001 | 0.0001 | 0.0001 | 0.0000 | 0.0000 | 0.0000 |
| 26.20 to 27.30 | 0.1316 | 0.0969 | 0.0347 | 0.0000 | 0.0000 | 0.0000 |
| 27.30 to 28.39 | 0.1177 | 0.0793 | 0.0384 | 0.0000 | 0.0000 | 0.0000 |
| 28.39 to 29.48 | 0.1552 | 0.1068 | 0.0483 | 0.0000 | 0.0000 | 0.0000 |
| 29.48 to 30.57 | 0.1174 | 0.0728 | 0.0445 | 0.0000 | 0.0000 | 0.0000 |
| 30.57 to 31.66 | 0.0569 | 0.0329 | 0.0240 | 0.0000 | 0.0000 | 0.0000 |
| 31.66 to 32.75 | 0.0212 | 0.0117 | 0.0095 | 0.0000 | 0.0000 | 0.0000 |

#### Heat capacity and entropy

With x = hν/kT, a mode adds k·x²eˣ/(eˣ − 1)² to the heat capacity, k[x/(eˣ − 1) − ln(1 − e⁻ˣ)] to the entropy, and hν/2 + kT ln(1 − e⁻ˣ) to the free energy. These are averaged over the mesh, and given per atom. The mean square frequency is 257.27 THz², which corresponds to a Debye temperature of (h/k)·√(5⟨ν²⟩/3) = 994 K.

| T (K) | Free energy (meV) | Energy (meV) | Entropy (k) | Cv (k) | Cv (J/(g K)) |
| --- | --- | --- | --- | --- | --- |
| 0 | 80.30 | 80.30 | 0.0000 | 0.0000 | 0.0000 |
| 30 | 80.24 | 80.47 | 0.0874 | 0.2081 | 0.0380 |
| 40 | 80.13 | 80.70 | 0.1647 | 0.3353 | 0.0612 |
| 50 | 79.95 | 81.04 | 0.2529 | 0.4589 | 0.0838 |
| 75 | 79.15 | 82.34 | 0.4932 | 0.7382 | 0.1348 |
| 100 | 77.83 | 84.20 | 0.7394 | 0.9788 | 0.1788 |
| 125 | 75.97 | 86.54 | 0.9808 | 1.1874 | 0.2169 |
| 150 | 73.61 | 89.29 | 1.2136 | 1.3684 | 0.2499 |
| 200 | 67.42 | 95.86 | 1.6499 | 1.6662 | 0.3043 |
| 250 | 59.44 | 103.56 | 2.0479 | 1.9017 | 0.3473 |
| 300 | 49.82 | 112.18 | 2.4120 | 2.0910 | 0.3819 |
| 350 | 38.70 | 121.53 | 2.7462 | 2.2431 | 0.4097 |
| 400 | 26.20 | 131.47 | 3.0540 | 2.3650 | 0.4319 |
| 450 | 12.42 | 141.87 | 3.3384 | 2.4629 | 0.4498 |
| 500 | −2.54 | 152.66 | 3.6021 | 2.5418 | 0.4642 |
| 600 | −35.67 | 175.10 | 4.0765 | 2.6581 | 0.4855 |
| 700 | −72.63 | 198.37 | 4.4926 | 2.7370 | 0.4999 |
| 800 | −112.97 | 222.20 | 4.8619 | 2.7923 | 0.5100 |
| 900 | −156.32 | 246.45 | 5.1932 | 2.8323 | 0.5173 |
| 1000 | −202.38 | 270.99 | 5.4932 | 2.8620 | 0.5227 |

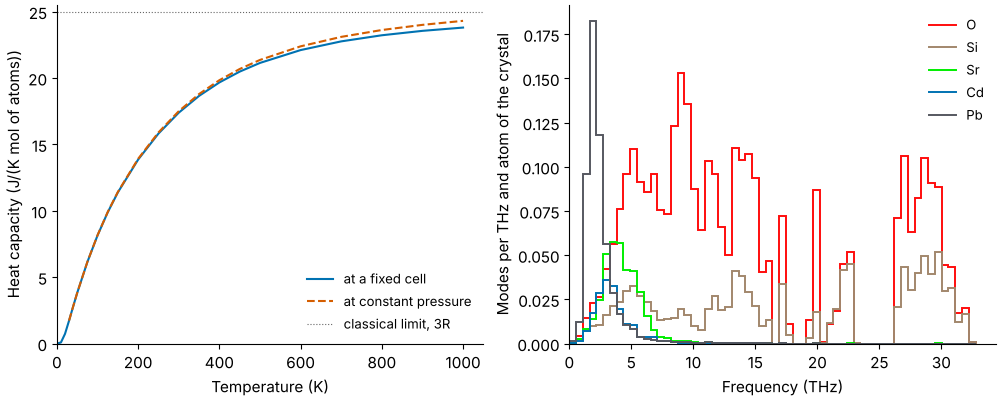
The lattice's heat capacity in F3 (left), and the density of the phonons from which it comes, divided among the elements by their shares of each mode's kinetic energy (right).

#### Stiffness

The cell was strained by ±0.6% in each of the six Voigt directions, with shears as engineering strains, and its atoms were relaxed each time. x, y and z are the Cartesian axes in which the conventional cell's unit vectors are a = (1.000, 0.000, 0.000), b = (0.180, 0.984, 0.001), c = (0.000, 0.307, 0.952). Stresses are in GPa, and positive in tension.

| Strain | xx | yy | zz | yz | xz | xy | Energy (meV/atom) | Largest shift (Å) |
| --- | --- | --- | --- | --- | --- | --- | --- | --- |
| +xx | 0.851 | 0.243 | 0.282 | 0.005 | 0.010 | −0.022 | 0.225 | 0.018 |
| −xx | −0.905 | −0.261 | −0.302 | −0.009 | −0.011 | 0.018 | 0.235 | 0.018 |
| +yy | 0.241 | 0.722 | 0.258 | −0.050 | 0.020 | −0.032 | 0.188 | 0.021 |
| −yy | −0.262 | −0.805 | −0.279 | 0.058 | −0.021 | 0.031 | 0.208 | 0.020 |
| +zz | 0.285 | 0.262 | 0.702 | 0.041 | 0.004 | −0.022 | 0.185 | 0.018 |
| −zz | −0.300 | −0.279 | −0.718 | −0.044 | −0.004 | 0.022 | 0.183 | 0.018 |
| +yz | 0.006 | −0.058 | 0.040 | 0.154 | −0.011 | 0.011 | 0.044 | 0.019 |
| −yz | −0.008 | 0.050 | −0.044 | −0.152 | 0.011 | −0.011 | 0.044 | 0.020 |
| +xz | 0.008 | 0.017 | 0.001 | −0.012 | 0.239 | 0.042 | 0.066 | 0.011 |
| −xz | −0.013 | −0.023 | −0.007 | 0.010 | −0.238 | −0.044 | 0.061 | 0.012 |
| +xy | −0.020 | −0.038 | −0.023 | 0.010 | 0.044 | 0.174 | 0.049 | 0.015 |
| −xy | 0.020 | 0.025 | 0.022 | −0.011 | −0.043 | −0.180 | 0.046 | 0.014 |

Each column of the stiffness is the difference between two such stresses over 0.012. So C₁₁ = (0.851 − (−0.905))/0.012 = 146.4 GPa. Making the matrix symmetric and giving it the relaxed structure's symmetry changes no entry by more than 0.2 GPa.

| C (GPa) | xx | yy | zz | yz | xz | xy |
| --- | --- | --- | --- | --- | --- | --- |
| xx | 146.4 | 42.0 | 48.7 | 1.2 | 1.8 | −3.3 |
| yy | 42.0 | 127.2 | 44.9 | −9.0 | 3.4 | −5.3 |
| zz | 48.7 | 44.9 | 118.3 | 7.1 | 0.7 | −3.7 |
| yz | 1.2 | −9.0 | 7.1 | 25.6 | −1.8 | 1.8 |
| xz | 1.8 | 3.4 | 0.7 | −1.8 | 39.7 | 7.2 |
| xy | −3.3 | −5.3 | −3.7 | 1.8 | 7.2 | 29.5 |

Its least eigenvalue is 22.0 GPa, so it resists every strain. Its inverse is the compliance S, and one over the sum of S's upper left nine entries is the static bulk modulus under even pressure, 72.4 GPa.

#### Grüneisen parameters

The force constants were calculated again in each of the twelve strained cells. A mode with eigenvector e and angular frequency ω then has γᵢ = −⟨e|∂D/∂εᵢ|e⟩/(2ω²) = −∂ln ω/∂εᵢ, where D is the dynamical matrix, and its volume parameter is the mean of γ along x, y and z. The optical modes at Γ are these. Modes within 0.005 THz share their mean. No separate long-range electric term is added to the phonons, so the splitting of longitudinal from transverse optical modes is missing at Γ and rough near it.

| Mode | THz | Mostly | γ xx | γ yy | γ zz | γ volume |
| --- | --- | --- | --- | --- | --- | --- |
| 4 | 1.36 | Pb 78% | 1.30 | 0.41 | 1.10 | 0.94 |
| 5 | 1.48 | Pb 82% | 1.46 | 2.39 | 0.92 | 1.59 |
| 6 | 1.58 | Pb 68% | 1.50 | 1.24 | 1.45 | 1.40 |
| 7 | 1.59 | Pb 87% | 2.06 | 1.93 | 0.91 | 1.64 |
| 8 | 1.69 | Pb 73% | 0.51 | 1.47 | 0.54 | 0.84 |
| 9 | 1.76 | Pb 76% | 1.40 | 2.69 | 1.50 | 1.86 |
| 10 | 1.86 | Pb 80% | 2.98 | 1.98 | 1.67 | 2.21 |
| 11 | 1.98 | Pb 86% | 2.27 | 1.42 | 1.83 | 1.84 |
| 12 | 2.09 | Pb 84% | 0.96 | 0.77 | 1.19 | 0.97 |
| 13 | 2.15 | Pb 74% | 1.30 | 1.65 | 1.50 | 1.48 |
| 14 | 2.19 | Pb 67% | 0.70 | 0.89 | 0.50 | 0.69 |
| 15 | 2.28 | Pb 47% | 2.18 | 1.65 | 0.84 | 1.56 |
| 16 | 2.38 | Pb 75% | 1.06 | 1.29 | 1.28 | 1.21 |
| 17 | 2.46 | Pb 75% | 0.39 | 1.81 | 0.83 | 1.01 |
| 18 | 2.49 | Pb 56% | 1.59 | 0.75 | 1.02 | 1.12 |
| 19 | 2.57 | Pb 72% | 0.28 | 0.40 | 0.84 | 0.51 |
| 20 | 2.63 | Sr 40% | 1.01 | 0.60 | 0.72 | 0.78 |
| 21 | 2.74 | Cd 37% | 0.47 | 3.87 | 1.56 | 1.97 |
| 22 | 2.81 | Pb 35% | 0.70 | 0.98 | 1.12 | 0.93 |
| 23 | 2.91 | Pb 55% | 0.83 | 1.74 | 0.59 | 1.05 |
| 24 | 2.93 | O 30% | 0.86 | 0.37 | 0.88 | 0.71 |
| 25 | 3.03 | O 29% | 1.26 | 1.22 | 1.07 | 1.18 |
| 26 | 3.08 | Sr 38% | 1.40 | 1.05 | 1.16 | 1.20 |
| 27 | 3.26 | Sr 44% | 1.81 | 0.99 | 1.63 | 1.47 |
| 28 | 3.35 | O 42% | 1.99 | 0.80 | 0.99 | 1.26 |
| 29 | 3.39 | Sr 46% | 1.31 | 0.52 | 0.97 | 0.94 |
| 30 | 3.58 | O 35% | 1.47 | 0.72 | 0.87 | 1.02 |
| 31 | 3.65 | Cd 47% | 0.99 | 0.95 | 1.45 | 1.13 |
| 32 | 3.67 | Cd 33% | 1.07 | 1.20 | 1.08 | 1.12 |
| 33 | 3.70 | Sr 33% | 0.74 | 1.75 | 0.85 | 1.11 |
| 34 | 3.92 | Sr 39% | 1.42 | 1.60 | 0.90 | 1.30 |
| 35 | 3.98 | O 55% | 0.91 | 1.25 | 1.00 | 1.06 |
| 36 | 4.05 | O 44% | 1.65 | 1.16 | 1.49 | 1.43 |
| 37 | 4.10 | O 36% | 0.98 | 1.79 | 1.07 | 1.28 |
| 38 | 4.18 | O 44% | 1.40 | 1.11 | 0.74 | 1.08 |
| 39 | 4.30 | O 48% | 1.01 | 0.67 | 0.83 | 0.84 |
| 40 | 4.33 | O 50% | 0.87 | 1.57 | 0.97 | 1.14 |
| 41 | 4.48 | Sr 47% | 1.16 | 0.79 | 1.08 | 1.01 |
| 42 | 4.51 | O 50% | 1.07 | 1.25 | 1.25 | 1.19 |
| 43 | 4.62 | O 52% | 1.29 | 1.04 | 1.74 | 1.36 |
| 44 | 4.68 | O 55% | 1.19 | 1.45 | 1.09 | 1.24 |
| 45 | 4.75 | O 46% | 1.16 | 0.80 | 1.40 | 1.12 |
| 46 | 4.76 | O 58% | 1.68 | 2.03 | 1.33 | 1.68 |
| 47 | 4.91 | O 61% | 1.04 | 1.58 | 0.68 | 1.10 |
| 48 | 5.06 | O 47% | 1.98 | 0.96 | 1.24 | 1.39 |
| 49 | 5.12 | O 54% | 0.85 | 0.75 | 1.12 | 0.91 |
| 50 | 5.20 | O 51% | 1.55 | 1.16 | 2.20 | 1.64 |
| 51 | 5.22 | O 45% | 1.28 | 0.96 | 1.23 | 1.16 |
| 52 | 5.26 | O 53% | 0.91 | 1.28 | 1.28 | 1.16 |
| 53 | 5.36 | O 58% | 1.70 | 1.00 | 1.00 | 1.23 |
| 54 | 5.57 | O 59% | 1.78 | 0.89 | 1.56 | 1.41 |
| 55 | 5.69 | O 58% | 2.31 | 0.35 | 0.89 | 1.18 |
| 56 | 5.76 | O 59% | 1.57 | 0.85 | 1.57 | 1.33 |
| 57 | 5.85 | O 56% | 1.50 | 0.90 | 1.31 | 1.24 |
| 58 | 5.88 | O 59% | 1.33 | 1.09 | 1.54 | 1.32 |
| 59 | 6.10 | O 60% | 1.31 | 1.19 | 1.69 | 1.40 |
| 60 | 6.24 | O 68% | 1.25 | 0.99 | 1.58 | 1.27 |
| 61 | 6.37 | O 67% | 1.04 | 0.71 | 1.48 | 1.08 |
| 62 | 6.49 | O 77% | 1.32 | 0.72 | 0.94 | 0.99 |
| 63 | 6.54 | O 76% | 0.72 | 1.00 | 0.85 | 0.86 |
| 64 | 6.79 | O 78% | 1.01 | 0.50 | 0.98 | 0.83 |
| 65 | 6.88 | O 74% | 1.45 | 0.52 | 1.53 | 1.17 |
| 66 | 7.04 | O 76% | 1.24 | 0.41 | 0.89 | 0.85 |
| 67 | 7.12 | O 77% | 1.21 | 0.64 | 1.04 | 0.96 |
| 68 | 7.31 | O 83% | 1.39 | −0.14 | 0.94 | 0.73 |
| 69 | 7.37 | O 80% | 1.33 | 0.22 | 1.33 | 0.96 |
| 70 | 7.55 | O 83% | 0.83 | 0.39 | 1.17 | 0.80 |
| 71 | 7.74 | O 79% | 1.15 | 0.03 | 1.02 | 0.73 |
| 72 | 8.10 | O 83% | 0.86 | 0.24 | 0.98 | 0.70 |
| 73 | 8.30 | O 86% | 0.60 | 0.64 | 0.79 | 0.68 |
| 74 | 8.37 | O 86% | 0.50 | 0.30 | 0.47 | 0.42 |
| 75 | 8.42 | O 87% | 0.78 | 0.55 | 0.66 | 0.66 |
| 76 | 8.58 | O 88% | 0.54 | 0.07 | 0.35 | 0.32 |
| 77 | 8.71 | O 90% | 0.79 | 0.68 | 0.58 | 0.68 |
| 78 | 8.76 | O 89% | 0.73 | 0.50 | 0.40 | 0.54 |
| 79 | 8.89 | O 91% | 0.93 | 0.71 | 0.60 | 0.75 |
| 80 | 8.93 | O 89% | 0.67 | 0.44 | 0.54 | 0.55 |
| 81 | 9.03 | O 91% | 0.87 | 0.60 | 0.41 | 0.63 |
| 82 | 9.14 | O 84% | 0.59 | 0.70 | 0.41 | 0.56 |
| 83 | 9.25 | O 85% | 0.77 | 0.56 | 0.76 | 0.70 |
| 84 | 9.34 | O 84% | 0.49 | 0.52 | 0.32 | 0.45 |
| 85 | 9.50 | O 88% | 0.95 | 0.71 | 0.45 | 0.70 |
| 86 | 9.62 | O 88% | 0.53 | 0.62 | 0.49 | 0.54 |
| 87 | 9.69 | O 91% | 1.26 | 0.45 | 0.53 | 0.75 |
| 88 | 9.72 | O 93% | 1.02 | 0.89 | 0.60 | 0.84 |
| 89 | 10.07 | O 89% | 0.63 | 0.84 | 0.59 | 0.69 |
| 90 | 10.17 | O 89% | 0.90 | 0.83 | 0.80 | 0.84 |
| 91 | 10.41 | O 90% | 0.69 | 0.79 | 0.58 | 0.68 |
| 92 | 10.58 | O 85% | 0.68 | 1.09 | 0.47 | 0.75 |
| 93 | 10.85 | O 83% | 0.41 | 0.65 | 0.42 | 0.49 |
| 94 | 11.04 | O 80% | 0.47 | 0.63 | 0.42 | 0.51 |
| 95 | 11.16 | O 80% | 0.25 | 0.26 | 0.28 | 0.26 |
| 96 | 11.23 | O 89% | 0.50 | 0.32 | 0.50 | 0.44 |
| 97 | 11.44 | O 73% | 0.22 | 0.21 | 0.13 | 0.19 |
| 98 | 11.70 | O 86% | 0.26 | 0.31 | 0.32 | 0.30 |
| 99 | 11.74 | O 77% | 0.39 | 0.30 | 0.35 | 0.35 |
| 100 | 11.85 | O 84% | 0.35 | 0.13 | 0.28 | 0.25 |
| 101 | 12.05 | O 83% | 0.43 | 0.22 | 0.43 | 0.36 |
| 102 | 12.08 | O 83% | 0.41 | 0.16 | 0.39 | 0.32 |
| 103 | 12.16 | O 72% | 0.38 | 0.25 | 0.35 | 0.33 |
| 104 | 12.26 | O 68% | 0.27 | 0.37 | 0.33 | 0.32 |
| 105 | 12.66 | O 72% | 0.00 | 0.12 | 0.10 | 0.07 |
| 106 | 13.00 | O 68% | 0.04 | 0.18 | 0.34 | 0.19 |
| 107 | 13.05 | O 69% | −0.05 | 0.11 | 0.25 | 0.10 |
| 108 | 13.14 | O 74% | 0.12 | 0.00 | 0.30 | 0.14 |
| 109 | 13.42 | O 76% | 0.10 | 0.32 | 0.38 | 0.26 |
| 110 | 13.44 | O 79% | 0.26 | 0.03 | 0.37 | 0.22 |
| 111 | 13.61 | O 67% | 0.19 | 0.16 | 0.31 | 0.22 |
| 112 | 13.68 | O 72% | 0.15 | 0.23 | 0.43 | 0.27 |
| 113 | 13.75 | O 67% | 0.09 | 0.22 | 0.31 | 0.21 |
| 114 | 13.93 | O 74% | 0.29 | 0.02 | 0.20 | 0.17 |
| 115 | 14.00 | O 73% | 0.33 | −0.06 | 0.20 | 0.16 |
| 116 | 14.05 | O 67% | 0.14 | 0.11 | 0.13 | 0.13 |
| 117 | 14.14 | O 76% | 0.20 | 0.08 | 0.29 | 0.19 |
| 118 | 14.29 | O 75% | 0.11 | 0.09 | 0.25 | 0.15 |
| 119 | 14.31 | O 70% | 0.19 | 0.08 | 0.34 | 0.20 |
| 120 | 14.41 | O 79% | 0.41 | 0.12 | 0.21 | 0.25 |
| 121 | 14.70 | O 79% | 0.35 | 0.12 | 0.21 | 0.23 |
| 122 | 14.78 | O 83% | 0.28 | 0.18 | 0.32 | 0.26 |
| 123 | 14.85 | O 75% | 0.32 | 0.18 | 0.49 | 0.33 |
| 124 | 14.91 | O 90% | 0.18 | 0.19 | 0.21 | 0.19 |
| 125 | 15.15 | O 78% | 0.06 | 0.37 | 0.10 | 0.18 |
| 126 | 15.25 | O 78% | 0.03 | 0.35 | 0.03 | 0.13 |
| 127 | 15.84 | O 75% | 0.05 | 0.22 | 0.12 | 0.13 |
| 128 | 16.06 | O 78% | −0.01 | 0.22 | 0.15 | 0.12 |
| 129 | 17.15 | O 67% | 0.21 | 0.02 | 0.17 | 0.13 |
| 130 | 17.26 | O 69% | 0.26 | 0.03 | 0.23 | 0.18 |
| 131 | 17.42 | O 67% | 0.28 | 0.09 | 0.21 | 0.19 |
| 132 | 17.55 | O 72% | 0.31 | 0.12 | 0.21 | 0.21 |
| 133 | 19.67 | O 82% | 0.48 | 0.42 | 0.13 | 0.34 |
| 134 | 19.73 | O 83% | 0.42 | 0.46 | 0.11 | 0.33 |
| 135 | 19.76 | O 84% | 0.49 | 0.43 | 0.23 | 0.38 |
| 136 | 20.16 | O 83% | 0.32 | 0.49 | 0.13 | 0.31 |
| 137 | 21.06 | Si 53% | −0.06 | 0.51 | 0.10 | 0.18 |
| 138 | 21.19 | Si 51% | −0.10 | 0.53 | 0.11 | 0.18 |
| 139 | 22.05 | O 51% | 0.66 | 0.10 | 0.09 | 0.28 |
| 140 | 22.10 | O 52% | 0.60 | 0.04 | 0.03 | 0.22 |
| 141 | 22.27 | O 52% | 0.65 | 0.06 | 0.08 | 0.26 |
| 142 | 22.37 | O 56% | 0.55 | 0.02 | 0.08 | 0.22 |
| 143 | 22.57 | O 53% | 0.16 | 0.37 | 0.07 | 0.20 |
| 144 | 22.90 | O 54% | 0.17 | 0.40 | 0.14 | 0.24 |
| 145 | 26.30 | O 76% | 0.43 | 0.69 | 0.38 | 0.50 |
| 146 | 26.35 | O 77% | 0.67 | 0.16 | 0.00 | 0.27 |
| 147 | 26.49 | O 80% | 0.38 | 0.30 | 0.27 | 0.32 |
| 148 | 26.78 | O 76% | 0.73 | 0.42 | 0.39 | 0.51 |
| 149 | 26.86 | O 76% | 0.45 | 0.39 | 0.27 | 0.37 |
| 150 | 27.05 | O 69% | 0.46 | 0.42 | 0.59 | 0.49 |
| 151 | 27.16 | O 70% | 0.38 | 0.41 | 0.59 | 0.46 |
| 152 | 27.28 | O 66% | 0.45 | 0.45 | 0.57 | 0.49 |
| 153 | 27.33 | O 67% | 0.43 | 0.44 | 0.58 | 0.48 |
| 154 | 27.42 | O 66% | 0.41 | 0.43 | 0.60 | 0.48 |
| 155 | 27.84 | O 68% | 0.35 | 0.40 | 0.43 | 0.39 |
| 156 | 27.92 | O 65% | 0.28 | 0.38 | 0.46 | 0.37 |
| 157 | 28.03 | O 67% | 0.40 | 0.46 | 0.43 | 0.43 |
| 158 | 28.11 | O 62% | 0.37 | 0.45 | 0.51 | 0.44 |
| 159 | 28.32 | O 64% | 0.51 | 0.39 | 0.38 | 0.43 |
| 160 | 28.47 | O 70% | 0.36 | 0.29 | 0.28 | 0.31 |
| 161 | 28.60 | O 70% | 0.47 | 0.28 | 0.31 | 0.35 |
| 162 | 28.65 | O 68% | 0.43 | 0.36 | 0.36 | 0.38 |
| 163 | 28.81 | O 70% | 0.39 | 0.36 | 0.29 | 0.35 |
| 164 | 28.87 | O 62% | 0.40 | 0.45 | 0.46 | 0.44 |
| 165 | 28.93 | O 71% | 0.30 | 0.25 | 0.29 | 0.28 |
| 166 | 29.09 | O 77% | 0.33 | 0.28 | 0.18 | 0.26 |
| 167 | 29.20 | O 75% | 0.31 | 0.32 | 0.14 | 0.26 |
| 168 | 29.34 | O 68% | 0.46 | 0.20 | 0.36 | 0.34 |
| 169 | 29.38 | O 60% | 0.28 | 0.33 | 0.44 | 0.35 |
| 170 | 29.42 | O 68% | 0.40 | 0.25 | 0.33 | 0.32 |
| 171 | 29.63 | O 60% | 0.50 | 0.34 | 0.48 | 0.44 |
| 172 | 29.64 | O 70% | 0.33 | 0.10 | 0.24 | 0.23 |
| 173 | 29.72 | O 61% | 0.27 | 0.26 | 0.39 | 0.31 |
| 174 | 30.01 | O 58% | 0.38 | 0.40 | 0.58 | 0.45 |
| 175 | 30.08 | O 64% | 0.48 | 0.30 | 0.41 | 0.40 |
| 176 | 30.32 | O 61% | 0.51 | 0.42 | 0.47 | 0.47 |
| 177 | 30.54 | O 55% | 0.36 | 0.57 | 0.62 | 0.52 |
| 178 | 30.77 | O 57% | 0.38 | 0.43 | 0.63 | 0.48 |
| 179 | 31.07 | O 57% | 0.33 | 0.51 | 0.48 | 0.44 |
| 180 | 32.15 | O 54% | 0.34 | 0.49 | 0.48 | 0.44 |

Over the whole mesh, with the branches numbered by frequency at each wave vector:

| Branch | Range (THz) | Mean γ | Its standard deviation | Heat capacity at 300 K (k) | Mostly |
| --- | --- | --- | --- | --- | --- |
| 1 | 0.27 to 1.40 | 1.43 | 0.56 | 0.998 | Pb 62% |
| 2 | 0.32 to 1.47 | 1.59 | 0.67 | 0.997 | Pb 63% |
| 3 | 0.55 to 1.58 | 1.50 | 0.59 | 0.996 | Pb 69% |
| 4 | 1.24 to 1.63 | 1.30 | 0.43 | 0.995 | Pb 74% |
| 5 | 1.36 to 1.68 | 1.36 | 0.36 | 0.995 | Pb 76% |
| 6 | 1.49 to 1.74 | 1.52 | 0.56 | 0.994 | Pb 76% |
| 7 | 1.60 to 1.83 | 1.56 | 0.41 | 0.994 | Pb 75% |
| 8 | 1.69 to 1.89 | 1.62 | 0.49 | 0.993 | Pb 75% |
| 9 | 1.76 to 1.93 | 1.87 | 0.45 | 0.993 | Pb 75% |
| 10 | 1.84 to 1.98 | 1.63 | 0.43 | 0.992 | Pb 74% |
| 11 | 1.92 to 2.02 | 1.45 | 0.32 | 0.992 | Pb 75% |
| 12 | 1.97 to 2.08 | 1.26 | 0.32 | 0.991 | Pb 74% |
| 13 | 2.06 to 2.17 | 1.35 | 0.32 | 0.990 | Pb 69% |
| 14 | 2.14 to 2.26 | 1.23 | 0.27 | 0.990 | Pb 69% |
| 15 | 2.20 to 2.38 | 1.37 | 0.22 | 0.989 | Pb 64% |
| 16 | 2.26 to 2.45 | 1.13 | 0.19 | 0.988 | Pb 61% |
| 17 | 2.39 to 2.53 | 1.20 | 0.20 | 0.987 | Pb 63% |
| 18 | 2.47 to 2.63 | 1.14 | 0.18 | 0.986 | Pb 56% |
| 19 | 2.56 to 2.68 | 1.17 | 0.22 | 0.985 | Pb 53% |
| 20 | 2.63 to 2.75 | 1.10 | 0.20 | 0.985 | Pb 36% |
| 21 | 2.70 to 2.82 | 1.27 | 0.23 | 0.984 | Pb 38% |
| 22 | 2.78 to 2.89 | 1.17 | 0.17 | 0.983 | Pb 36% |
| 23 | 2.83 to 2.97 | 1.20 | 0.18 | 0.982 | Pb 34% |
| 24 | 2.94 to 3.08 | 1.15 | 0.18 | 0.981 | Pb 25% |
| 25 | 3.02 to 3.16 | 1.24 | 0.22 | 0.980 | Sr 27% |
| 26 | 3.08 to 3.26 | 1.19 | 0.19 | 0.979 | Sr 31% |
| 27 | 3.20 to 3.36 | 1.24 | 0.21 | 0.978 | Sr 30% |
| 28 | 3.28 to 3.40 | 1.17 | 0.19 | 0.976 | Sr 30% |
| 29 | 3.39 to 3.49 | 1.23 | 0.19 | 0.975 | O 29% |
| 30 | 3.45 to 3.62 | 1.16 | 0.14 | 0.974 | O 31% |
| 31 | 3.53 to 3.70 | 1.10 | 0.11 | 0.972 | O 29% |
| 32 | 3.62 to 3.78 | 1.11 | 0.16 | 0.971 | O 29% |
| 33 | 3.69 to 3.85 | 1.07 | 0.14 | 0.970 | Sr 34% |
| 34 | 3.78 to 3.91 | 1.14 | 0.16 | 0.969 | Sr 36% |
| 35 | 3.85 to 4.02 | 1.17 | 0.14 | 0.968 | O 35% |
| 36 | 3.93 to 4.08 | 1.19 | 0.20 | 0.966 | O 39% |
| 37 | 3.99 to 4.16 | 1.07 | 0.20 | 0.965 | O 41% |
| 38 | 4.11 to 4.27 | 1.06 | 0.19 | 0.963 | O 43% |
| 39 | 4.20 to 4.35 | 1.05 | 0.19 | 0.962 | O 46% |
| 40 | 4.29 to 4.45 | 1.21 | 0.19 | 0.960 | O 48% |
| 41 | 4.37 to 4.57 | 1.13 | 0.15 | 0.958 | O 49% |
| 42 | 4.49 to 4.66 | 1.18 | 0.16 | 0.957 | O 50% |
| 43 | 4.60 to 4.75 | 1.15 | 0.14 | 0.955 | O 52% |
| 44 | 4.65 to 4.84 | 1.12 | 0.12 | 0.953 | O 52% |
| 45 | 4.75 to 4.91 | 1.20 | 0.13 | 0.952 | O 51% |
| 46 | 4.79 to 4.98 | 1.23 | 0.16 | 0.950 | O 52% |
| 47 | 4.88 to 5.08 | 1.19 | 0.13 | 0.949 | O 53% |
| 48 | 4.99 to 5.12 | 1.19 | 0.14 | 0.947 | O 53% |
| 49 | 5.06 to 5.23 | 1.15 | 0.17 | 0.945 | O 53% |
| 50 | 5.17 to 5.29 | 1.19 | 0.16 | 0.944 | O 54% |
| 51 | 5.20 to 5.38 | 1.24 | 0.15 | 0.942 | O 54% |
| 52 | 5.29 to 5.49 | 1.26 | 0.13 | 0.940 | O 60% |
| 53 | 5.38 to 5.57 | 1.24 | 0.16 | 0.938 | O 59% |
| 54 | 5.51 to 5.65 | 1.28 | 0.12 | 0.936 | O 60% |
| 55 | 5.62 to 5.76 | 1.27 | 0.12 | 0.934 | O 58% |
| 56 | 5.68 to 5.84 | 1.28 | 0.11 | 0.932 | O 59% |
| 57 | 5.77 to 5.93 | 1.30 | 0.12 | 0.930 | O 57% |
| 58 | 5.91 to 6.09 | 1.36 | 0.15 | 0.926 | O 61% |
| 59 | 6.05 to 6.20 | 1.36 | 0.18 | 0.924 | O 61% |
| 60 | 6.20 to 6.35 | 1.28 | 0.18 | 0.920 | O 64% |
| 61 | 6.30 to 6.53 | 1.11 | 0.21 | 0.917 | O 69% |
| 62 | 6.41 to 6.69 | 1.03 | 0.23 | 0.914 | O 73% |
| 63 | 6.55 to 6.77 | 1.04 | 0.24 | 0.910 | O 74% |
| 64 | 6.67 to 6.83 | 0.93 | 0.11 | 0.908 | O 76% |
| 65 | 6.74 to 6.95 | 1.06 | 0.17 | 0.906 | O 74% |
| 66 | 6.88 to 7.13 | 1.01 | 0.11 | 0.901 | O 77% |
| 67 | 7.13 to 7.56 | 0.89 | 0.11 | 0.892 | O 79% |
| 68 | 7.34 to 7.67 | 0.86 | 0.09 | 0.889 | O 79% |
| 69 | 7.42 to 7.76 | 0.88 | 0.09 | 0.886 | O 79% |
| 70 | 7.53 to 7.83 | 0.84 | 0.07 | 0.883 | O 79% |
| 71 | 7.60 to 7.96 | 0.83 | 0.09 | 0.880 | O 78% |
| 72 | 7.75 to 8.12 | 0.77 | 0.08 | 0.875 | O 80% |
| 73 | 8.26 to 8.42 | 0.53 | 0.07 | 0.864 | O 87% |
| 74 | 8.35 to 8.54 | 0.53 | 0.10 | 0.861 | O 87% |
| 75 | 8.42 to 8.63 | 0.52 | 0.07 | 0.858 | O 88% |
| 76 | 8.55 to 8.72 | 0.55 | 0.07 | 0.855 | O 88% |
| 77 | 8.67 to 8.80 | 0.57 | 0.08 | 0.852 | O 89% |
| 78 | 8.75 to 8.90 | 0.52 | 0.08 | 0.849 | O 88% |
| 79 | 8.84 to 8.96 | 0.57 | 0.08 | 0.847 | O 88% |
| 80 | 8.92 to 9.04 | 0.48 | 0.08 | 0.845 | O 86% |
| 81 | 8.97 to 9.20 | 0.58 | 0.06 | 0.841 | O 88% |
| 82 | 9.08 to 9.27 | 0.59 | 0.07 | 0.838 | O 86% |
| 83 | 9.22 to 9.39 | 0.60 | 0.07 | 0.834 | O 86% |
| 84 | 9.27 to 9.51 | 0.62 | 0.10 | 0.831 | O 86% |
| 85 | 9.42 to 9.60 | 0.62 | 0.10 | 0.828 | O 87% |
| 86 | 9.55 to 9.67 | 0.64 | 0.09 | 0.825 | O 89% |
| 87 | 9.61 to 9.75 | 0.64 | 0.09 | 0.822 | O 89% |
| 88 | 9.71 to 9.96 | 0.69 | 0.08 | 0.817 | O 88% |
| 89 | 10.00 to 10.17 | 0.70 | 0.07 | 0.809 | O 89% |
| 90 | 10.11 to 10.31 | 0.73 | 0.06 | 0.805 | O 88% |
| 91 | 10.19 to 10.46 | 0.72 | 0.08 | 0.800 | O 89% |
| 92 | 10.40 to 10.73 | 0.76 | 0.08 | 0.793 | O 89% |
| 93 | 10.71 to 10.88 | 0.58 | 0.09 | 0.784 | O 87% |
| 94 | 10.89 to 11.07 | 0.38 | 0.09 | 0.778 | O 83% |
| 95 | 11.02 to 11.16 | 0.37 | 0.06 | 0.775 | O 83% |
| 96 | 11.16 to 11.25 | 0.25 | 0.06 | 0.771 | O 83% |
| 97 | 11.21 to 11.57 | 0.23 | 0.03 | 0.764 | O 81% |
| 98 | 11.28 to 11.70 | 0.28 | 0.02 | 0.759 | O 84% |
| 99 | 11.57 to 11.73 | 0.26 | 0.05 | 0.755 | O 77% |
| 100 | 11.67 to 11.89 | 0.25 | 0.03 | 0.751 | O 76% |
| 101 | 11.83 to 12.04 | 0.32 | 0.04 | 0.744 | O 78% |
| 102 | 11.93 to 12.12 | 0.31 | 0.04 | 0.741 | O 77% |
| 103 | 12.06 to 12.21 | 0.33 | 0.04 | 0.737 | O 76% |
| 104 | 12.11 to 12.33 | 0.34 | 0.02 | 0.734 | O 75% |
| 105 | 12.68 to 12.81 | 0.09 | 0.05 | 0.715 | O 71% |
| 106 | 12.83 to 13.01 | 0.09 | 0.04 | 0.709 | O 69% |
| 107 | 13.03 to 13.18 | 0.19 | 0.02 | 0.702 | O 69% |
| 108 | 13.13 to 13.34 | 0.18 | 0.02 | 0.698 | O 70% |
| 109 | 13.22 to 13.44 | 0.22 | 0.03 | 0.693 | O 74% |
| 110 | 13.29 to 13.60 | 0.22 | 0.03 | 0.690 | O 73% |
| 111 | 13.44 to 13.66 | 0.22 | 0.03 | 0.686 | O 73% |
| 112 | 13.55 to 13.74 | 0.24 | 0.02 | 0.682 | O 76% |
| 113 | 13.74 to 13.92 | 0.25 | 0.03 | 0.675 | O 74% |
| 114 | 13.87 to 14.00 | 0.24 | 0.04 | 0.671 | O 74% |
| 115 | 13.97 to 14.08 | 0.19 | 0.03 | 0.668 | O 70% |
| 116 | 14.05 to 14.21 | 0.19 | 0.03 | 0.664 | O 71% |
| 117 | 14.16 to 14.38 | 0.19 | 0.02 | 0.659 | O 76% |
| 118 | 14.28 to 14.47 | 0.23 | 0.03 | 0.655 | O 76% |
| 119 | 14.33 to 14.58 | 0.24 | 0.02 | 0.651 | O 77% |
| 120 | 14.40 to 14.74 | 0.24 | 0.02 | 0.646 | O 81% |
| 121 | 14.61 to 14.82 | 0.24 | 0.03 | 0.642 | O 81% |
| 122 | 14.77 to 14.90 | 0.25 | 0.03 | 0.638 | O 82% |
| 123 | 14.84 to 15.11 | 0.22 | 0.04 | 0.633 | O 79% |
| 124 | 14.91 to 15.31 | 0.20 | 0.02 | 0.628 | O 81% |
| 125 | 15.16 to 15.44 | 0.20 | 0.02 | 0.620 | O 79% |
| 126 | 15.26 to 15.67 | 0.21 | 0.04 | 0.615 | O 80% |
| 127 | 15.82 to 16.00 | 0.15 | 0.01 | 0.598 | O 77% |
| 128 | 16.05 to 16.19 | 0.11 | 0.01 | 0.591 | O 78% |
| 129 | 17.15 to 17.28 | 0.16 | 0.02 | 0.551 | O 67% |
| 130 | 17.21 to 17.39 | 0.19 | 0.02 | 0.548 | O 68% |
| 131 | 17.36 to 17.49 | 0.17 | 0.03 | 0.544 | O 68% |
| 132 | 17.42 to 17.55 | 0.19 | 0.03 | 0.542 | O 69% |
| 133 | 19.62 to 19.72 | 0.33 | 0.01 | 0.465 | O 82% |
| 134 | 19.71 to 19.78 | 0.35 | 0.01 | 0.462 | O 83% |
| 135 | 19.74 to 19.82 | 0.37 | 0.02 | 0.461 | O 83% |
| 136 | 20.09 to 20.21 | 0.31 | 0.00 | 0.449 | O 83% |
| 137 | 21.08 to 21.63 | 0.19 | 0.01 | 0.411 | Si 52% |
| 138 | 21.22 to 21.87 | 0.21 | 0.02 | 0.405 | Si 50% |
| 139 | 21.87 to 22.26 | 0.26 | 0.02 | 0.388 | O 51% |
| 140 | 21.95 to 22.34 | 0.25 | 0.01 | 0.385 | O 52% |
| 141 | 22.17 to 22.48 | 0.23 | 0.01 | 0.379 | O 53% |
| 142 | 22.32 to 22.63 | 0.22 | 0.01 | 0.376 | O 54% |
| 143 | 22.49 to 22.82 | 0.21 | 0.01 | 0.370 | O 53% |
| 144 | 22.58 to 22.93 | 0.23 | 0.01 | 0.366 | O 54% |
| 145 | 26.30 to 26.35 | 0.42 | 0.06 | 0.271 | O 77% |
| 146 | 26.35 to 26.39 | 0.36 | 0.06 | 0.270 | O 77% |
| 147 | 26.49 to 26.53 | 0.31 | 0.00 | 0.267 | O 79% |
| 148 | 26.79 to 26.82 | 0.42 | 0.03 | 0.259 | O 77% |
| 149 | 26.87 to 27.01 | 0.42 | 0.04 | 0.256 | O 72% |
| 150 | 26.96 to 27.20 | 0.49 | 0.03 | 0.253 | O 69% |
| 151 | 27.08 to 27.25 | 0.48 | 0.02 | 0.251 | O 69% |
| 152 | 27.24 to 27.31 | 0.50 | 0.02 | 0.249 | O 67% |
| 153 | 27.30 to 27.43 | 0.46 | 0.02 | 0.247 | O 67% |
| 154 | 27.36 to 27.55 | 0.45 | 0.02 | 0.245 | O 70% |
| 155 | 27.68 to 27.87 | 0.42 | 0.03 | 0.238 | O 66% |
| 156 | 27.88 to 27.99 | 0.37 | 0.02 | 0.235 | O 70% |
| 157 | 28.01 to 28.14 | 0.40 | 0.02 | 0.231 | O 70% |
| 158 | 28.13 to 28.26 | 0.42 | 0.02 | 0.229 | O 65% |
| 159 | 28.24 to 28.41 | 0.42 | 0.02 | 0.226 | O 65% |
| 160 | 28.48 to 28.57 | 0.38 | 0.05 | 0.222 | O 69% |
| 161 | 28.58 to 28.66 | 0.41 | 0.04 | 0.220 | O 65% |
| 162 | 28.64 to 28.80 | 0.39 | 0.03 | 0.218 | O 67% |
| 163 | 28.77 to 28.86 | 0.37 | 0.03 | 0.216 | O 69% |
| 164 | 28.83 to 28.93 | 0.35 | 0.04 | 0.215 | O 70% |
| 165 | 28.93 to 29.08 | 0.35 | 0.05 | 0.212 | O 69% |
| 166 | 29.08 to 29.22 | 0.30 | 0.03 | 0.209 | O 72% |
| 167 | 29.16 to 29.33 | 0.30 | 0.03 | 0.207 | O 70% |
| 168 | 29.30 to 29.47 | 0.30 | 0.04 | 0.205 | O 69% |
| 169 | 29.38 to 29.62 | 0.31 | 0.03 | 0.202 | O 65% |
| 170 | 29.47 to 29.68 | 0.34 | 0.05 | 0.200 | O 63% |
| 171 | 29.62 to 29.81 | 0.36 | 0.03 | 0.198 | O 63% |
| 172 | 29.69 to 29.93 | 0.37 | 0.03 | 0.196 | O 63% |
| 173 | 29.74 to 30.10 | 0.38 | 0.05 | 0.194 | O 62% |
| 174 | 30.02 to 30.28 | 0.41 | 0.04 | 0.190 | O 61% |
| 175 | 30.12 to 30.45 | 0.43 | 0.03 | 0.187 | O 60% |
| 176 | 30.31 to 30.78 | 0.42 | 0.04 | 0.182 | O 58% |
| 177 | 30.57 to 30.92 | 0.45 | 0.02 | 0.179 | O 57% |
| 178 | 30.77 to 31.30 | 0.43 | 0.02 | 0.174 | O 58% |
| 179 | 31.09 to 32.09 | 0.39 | 0.03 | 0.166 | O 58% |
| 180 | 31.67 to 32.75 | 0.41 | 0.02 | 0.159 | O 55% |

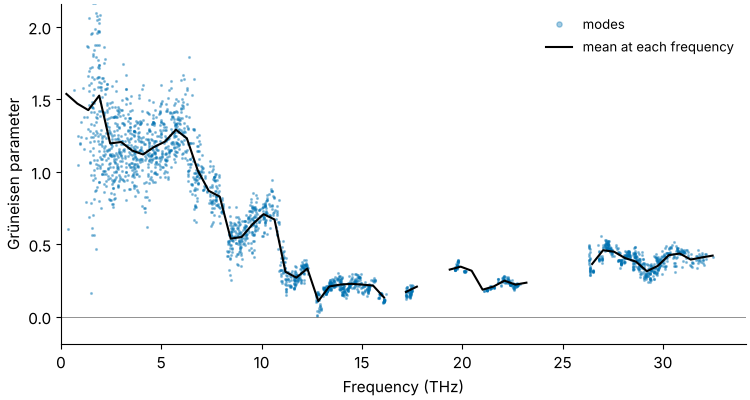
The volume Grüneisen parameters of 2,500 modes of F3 picked at random from the mesh, of which 16 lie outside the plot. A positive one softens as the crystal swells. Modes with a negative one hold 0.0% of the heat capacity at 300 K.

#### Expansion to first order

Warming at a fixed cell builds up a thermal pressure, positive in compression, whose slope with temperature is Σ c·γᵢ/V over the modes, where c is a mode's heat capacity. Letting the cell yield turns that into α = S·Σ c·γ/V. At 300 K, Cv = 2.0910 k per atom and V = 13.694 Å³ per atom, so Cv/V = 2.1082 MPa/K.

| Direction | γ, weighted by heat capacity | Thermal pressure's slope (MPa/K) | α (10⁻⁶/K) |
| --- | --- | --- | --- |
| xx | 0.925 | 1.950 | 8.76 |
| yy | 0.788 | 1.661 | 6.59 |
| zz | 0.786 | 1.657 | 8.72 |
| yz | −0.120 | −0.253 | −10.93 |
| xz | −0.002 | −0.005 | −2.64 |
| xy | 0.008 | 0.018 | 5.17 |

The first three add up to a volume coefficient of 24.1×10⁻⁶/K, and the shears are engineering strains. The tensor's principal values are 1.9, 7.7, 14.5×10⁻⁶/K. Zero-point motion alone swells the static cell by 0.58% in volume. The heat capacity at constant pressure adds T·V·α·C·α, which is 0.0135 k per atom at 300 K.

| T (K) | γ = αBV/Cv | α along a (10⁻⁶/K) | along b | along c | α volume | Volume over the static one (%) | Cp (J/(K mol of atoms)) |
| --- | --- | --- | --- | --- | --- | --- | --- |
| 30 | 1.374 | 1.33 | 1.73 | 0.18 | 3.98 | 0.585 | 1.730 |
| 40 | 1.327 | 2.09 | 2.57 | 0.46 | 6.19 | 0.590 | 2.789 |
| 50 | 1.291 | 2.81 | 3.30 | 0.83 | 8.25 | 0.597 | 3.818 |
| 75 | 1.214 | 4.36 | 4.61 | 1.84 | 12.48 | 0.623 | 6.145 |
| 100 | 1.137 | 5.51 | 5.43 | 2.71 | 15.50 | 0.658 | 8.155 |
| 125 | 1.069 | 6.35 | 5.97 | 3.36 | 17.68 | 0.700 | 9.898 |
| 150 | 1.012 | 6.96 | 6.37 | 3.86 | 19.28 | 0.746 | 11.414 |
| 200 | 0.926 | 7.80 | 6.91 | 4.54 | 21.49 | 0.849 | 13.913 |
| 250 | 0.868 | 8.36 | 7.28 | 4.99 | 22.98 | 0.960 | 15.897 |
| 300 | 0.827 | 8.76 | 7.57 | 5.33 | 24.08 | 1.078 | 17.498 |
| 350 | 0.798 | 9.07 | 7.80 | 5.59 | 24.92 | 1.200 | 18.790 |
| 400 | 0.777 | 9.30 | 7.98 | 5.80 | 25.59 | 1.327 | 19.832 |
| 450 | 0.761 | 9.49 | 8.12 | 5.97 | 26.11 | 1.456 | 20.675 |
| 500 | 0.750 | 9.63 | 8.24 | 6.11 | 26.53 | 1.588 | 21.359 |
| 600 | 0.733 | 9.84 | 8.41 | 6.31 | 27.14 | 1.856 | 22.383 |
| 700 | 0.723 | 9.99 | 8.53 | 6.45 | 27.56 | 2.130 | 23.096 |
| 800 | 0.716 | 10.08 | 8.61 | 6.54 | 27.84 | 2.407 | 23.612 |
| 900 | 0.711 | 10.16 | 8.67 | 6.62 | 28.05 | 2.687 | 24.000 |
| 1000 | 0.708 | 10.21 | 8.71 | 6.67 | 28.21 | 2.968 | 24.302 |

Under 30 K the mesh is too coarse for the few modes that count.

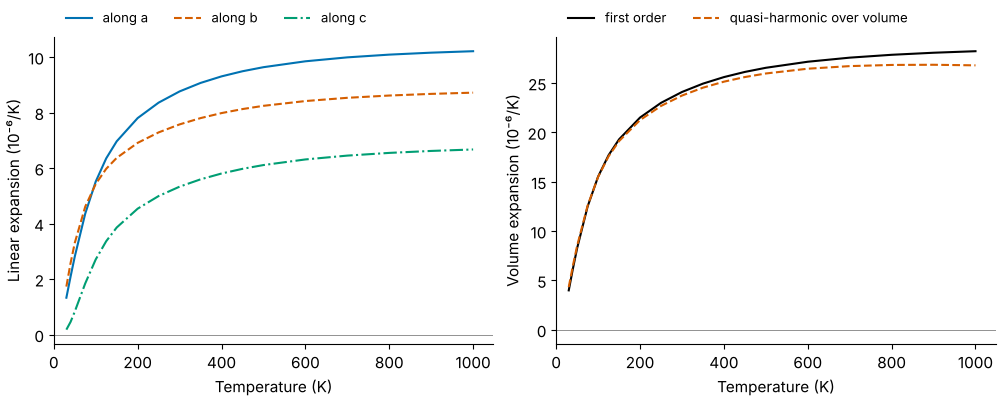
The coefficients of thermal expansion of F3, along the conventional cell's axes to first order (left) and of its volume (right). The quasi-harmonic curve ends where its least free energy leaves the volumes in the fit, or at 1,000 K.

#### The quasi-harmonic approximation over volume

At each of these volumes the cell's shape and the atoms were relaxed in the static potential, and the phonons were calculated again. Energies are in meV per atom, the static one being measured from the static minimum.

| Change (%) | Volume (Å³/atom) | Static energy | Static pressure (GPa) | Lowest mode (THz) | Mean (THz) | Phonons' free energy at 0 K | 300 K | 600 K | 900 K | In the fit |
| --- | --- | --- | --- | --- | --- | --- | --- | --- | --- | --- |
| −3.5 | 13.215 | 4.16 | 2.905 | 0.30 | 13.166 | 81.68 | 52.26 | −31.52 | −150.33 | yes |
| −2.0 | 13.420 | 1.31 | 1.567 | 0.29 | 13.067 | 81.06 | 51.20 | −33.32 | −152.92 | yes |
| −1.0 | 13.557 | 0.32 | 0.755 | 0.28 | 13.004 | 80.67 | 50.50 | −34.51 | −154.63 | yes |
| 0.0 | 13.694 | 0.00 | 0.000 | 0.27 | 12.945 | 80.30 | 49.83 | −35.67 | −156.31 | yes |
| 1.0 | 13.831 | 0.30 | −0.693 | 0.26 | 12.889 | 79.95 | 49.17 | −36.80 | −157.95 | yes |
| 2.0 | 13.968 | 1.17 | −1.327 | 0.25 | 12.836 | 79.63 | 48.53 | −37.92 | −159.58 | yes |
| 3.5 | 14.173 | 3.42 | −2.161 | 0.23 | 12.765 | 79.19 | 47.60 | −39.56 | −161.96 | yes |
| 5.0 | 14.379 | 6.60 | −2.726 | 0.20 | 12.718 | 78.90 | 46.97 | −40.68 | −163.59 | yes |
| 7.0 | 14.653 | 11.76 | −3.303 | 0.17 | 12.669 | 78.59 | 46.21 | −42.05 | −165.61 | yes |
| 9.5 | 14.995 | 18.87 | −2.853 | 0.24i | 12.726 | 78.95 | 46.49 | −41.68 | −165.09 | no |

Modes that are imaginary or under 0.1 THz are left out of the sums, and take their entropy with them. So the fit uses the longest run of volumes round the static one in which a real lowest mode keeps a third of its frequency, the share that is left out changes by under 0.05%, the cell relaxed, and the results lie on smooth curves.

The static energy is fitted by a third-order Birch–Murnaghan curve, which gives the calculated pressures within 0.13 GPa, and the phonons' free energy by a parabola, which misses it at 300 K by at most 0.120 meV per atom. Their sum F is least at the equilibrium volume. There B = V·∂²F/∂V², α = (∂s/∂V)/B with s the entropy, and Cp = Cv + T·V·B·α².

| T (K) | Volume (Å³/atom) | B (GPa) | α volume (10⁻⁶/K) | The same to first order | Cp (J/(K mol of atoms)) |
| --- | --- | --- | --- | --- | --- |
| 0 | 13.7638 | 71.8 | 0.0 | 0.0 | 0.000 |
| 50 | 13.7660 | 71.7 | 8.5 | 8.3 | 3.853 |
| 75 | 13.7696 | 71.5 | 12.6 | 12.5 | 6.183 |
| 100 | 13.7746 | 71.2 | 15.5 | 15.5 | 8.191 |
| 125 | 13.7804 | 71.0 | 17.6 | 17.7 | 9.932 |
| 150 | 13.7865 | 70.8 | 19.1 | 19.3 | 11.444 |
| 200 | 13.8005 | 70.3 | 21.2 | 21.5 | 13.939 |
| 250 | 13.8156 | 69.9 | 22.7 | 23.0 | 15.920 |
| 300 | 13.8318 | 69.4 | 23.7 | 24.1 | 17.517 |
| 350 | 13.8487 | 69.0 | 24.5 | 24.9 | 18.806 |
| 400 | 13.8655 | 68.5 | 25.1 | 25.6 | 19.843 |
| 450 | 13.8832 | 68.1 | 25.6 | 26.1 | 20.679 |
| 500 | 13.9011 | 67.7 | 26.0 | 26.5 | 21.357 |
| 600 | 13.9378 | 66.9 | 26.4 | 27.1 | 22.365 |
| 700 | 13.9748 | 66.1 | 26.7 | 27.6 | 23.061 |
| 800 | 14.0122 | 65.4 | 26.8 | 27.8 | 23.558 |
| 900 | 14.0500 | 64.7 | 26.8 | 28.1 | 23.926 |
| 1000 | 14.0877 | 64.1 | 26.8 | 28.2 | 24.205 |

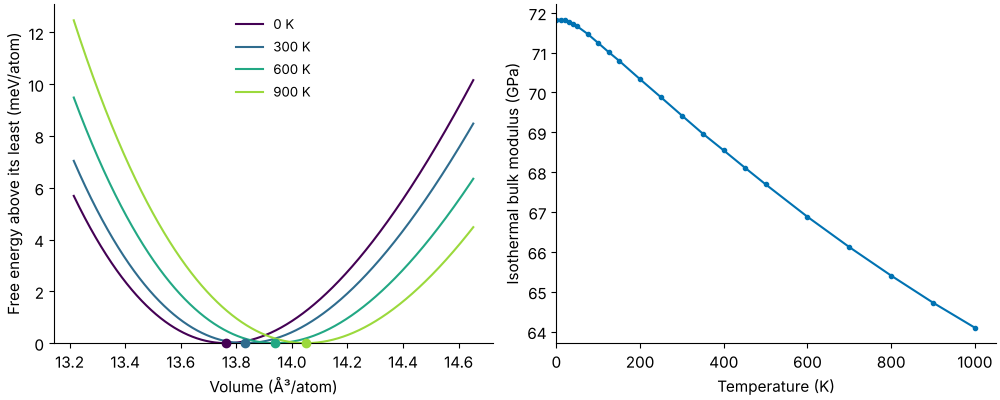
The fitted quasi-harmonic free energy of F3 against volume, each curve measured from its own lowest value, with a dot on each minimum that lies inside the range (left). The bulk modulus is the curvature at the minimum (right).

#### Error bars

The first-order calculation was repeated with a supercell of 1200 atoms, a mesh of 6×4×4 and strains of ±1.0%. Its lowest mode is 0.38 THz. At 300 K the two runs give the following.

| Run | α along a (10⁻⁶/K) | along b | along c | α volume | γ = αBV/Cv | Static B (GPa) | Cp (J/(K mol of atoms)) | Entropy (J/(K mol of atoms)) |
| --- | --- | --- | --- | --- | --- | --- | --- | --- |
| Main | 8.76 | 7.57 | 5.33 | 24.08 | 0.83 | 72.40 | 17.50 | 20.05 |
| Repeated | 8.47 | 7.59 | 5.94 | 24.24 | 0.83 | 72.36 | 17.50 | 20.06 |

The fit over volume was repeated without an outer volume.

| Fit | B (GPa) | α volume (10⁻⁶/K) |
| --- | --- | --- |
| All volumes | 69.42 | 23.72 |
| Without the smallest | 71.97 | 23.52 |
| Without the largest | 69.28 | 24.07 |

| Value | Source | Arithmetic | Change |
| --- | --- | --- | --- |
| Volume expansion, first order (10⁻⁶/K) | supercell, mesh and strain | 24.24 − 24.08 | 0.16 |
| Volume expansion, first order (10⁻⁶/K) | the two theories | 23.72 − 24.08 | −0.36 |
| Volume expansion, quasi-harmonic over volume (10⁻⁶/K) | the two theories | 24.08 − 23.72 | 0.36 |
| Volume expansion, quasi-harmonic over volume (10⁻⁶/K) | the fit's range | 24.07 − 23.72 | 0.35 |
| Grüneisen parameter, αBV/Cv | supercell, mesh and strain | 0.83 − 0.83 | 0.00 |
| Grüneisen parameter, αBV/Cv | the two theories | −0.36 × 0.0343, which is BV/Cv in 10⁶ K | −0.01 |
| Cp (J/(K mol of atoms)) | supercell, mesh and strain | 17.50 − 17.50 | 0.00 |
| Cp (J/(K mol of atoms)) | the expansion's bar | 2 × 0.39/24.08 × 0.11, which is Cp − Cv | 0.00 |
| Vibrational entropy (J/(K mol of atoms)) | supercell, mesh and strain | 20.06 − 20.05 | 0.01 |
| Static bulk modulus (GPa) | supercell, mesh and strain | 72.36 − 72.40 | −0.04 |
| Bulk modulus, quasi-harmonic over volume (GPa) | the fit's range | 71.97 − 69.42 | 2.55 |

A value's bar is the root of the sum of the squares of its changes, and at least one in the last place that is printed.

### The polymorph's values

| At 300 K | Value | Error bar | The bar covers |
| --- | --- | --- | --- |
| Volume expansion, first order (10⁻⁶/K) | 24.1 | ±0.4 | supercell, mesh and strain; the two theories |
| Volume expansion, quasi-harmonic over volume (10⁻⁶/K) | 23.7 | ±0.5 | the two theories; the fit's range |
| Grüneisen parameter, αBV/Cv | 0.83 | ±0.01 | supercell, mesh and strain; the two theories |
| Cp (J/(K mol of atoms)) | 17.50 | ±0.01 | supercell, mesh and strain; the expansion's bar |
| Vibrational entropy (J/(K mol of atoms)) | 20.05 | ±0.01 | supercell, mesh and strain |
| Static bulk modulus (GPa) | 72.4 | ±0.1 | supercell, mesh and strain |
| Bulk modulus, quasi-harmonic over volume (GPa) | 69.4 | ±2.5 | the fit's range |
| Cp (J/(g K)) | 0.384 | ±0.001 | supercell, mesh and strain; the expansion's bar |
| Debye temperature of the hot limit, from the mean square frequency (K) | 994 | not calculated | nothing |

The linear expansion of F3 at 300 K, to first order and in 10⁻⁶/K, is:

| Run | Along a | Along b | Along c | Least principal value | Middle | Greatest |
| --- | --- | --- | --- | --- | --- | --- |
| Main | 8.8 | 7.6 | 5.3 | 1.9 | 7.7 | 14.5 |
| Repeated with other settings | 8.5 | 7.6 | 5.9 | 2.9 | 7.5 | 13.8 |

As a test, six supercells were drawn from the harmonic phonons' own distribution of displacements, with zero-point motion. This is the rms force that the harmonic constants miss in them, as a share of the whole, at the first of 100, 300 and 600 K where it passes 40%. The test's supercell is smaller than the phonons', and has harmonic constants of its own. A large share need not shift an element's mean frequency much.

| T (K) | All atoms of F3 | O | Si | Sr | Cd | Pb |
| --- | --- | --- | --- | --- | --- | --- |
| 600 | 26% | 28% | 21% | 34% | 47% | 39% |

No bar covers anharmonicity beyond the quasi-harmonic level or the functional's error. For Cd in F3 47% of the rms force isn't harmonic at 600 K, so that element's motion is rough from there. No separate long-range electric term is added to the phonons, so the splitting of longitudinal from transverse optical modes is missing at Γ and rough near it. Values above room temperature assume that the phase survives.

The route over volume fits a parabola to the phonons' free energy and entropy. On the same volumes, other polynomials give:

| T (K) | Fit | Volume expansion (10⁻⁶/K) | Bulk modulus (GPa) |
| --- | --- | --- | --- |
| 300 | Parabola, as above | 23.7 | 69.4 |
| 300 | Cubic | 25.5 | 68.2 |
| 300 | Quartic | 25.5 | 68.5 |

So these quasi-harmonic values hang on the fit's order, which no bar covers. The higher orders also follow the noise more, so they don't replace the parabola's.

Further known sources of error: the form of the fit or interpolation.

## Powder patterns and thermal motion of polymorph F3

DFT here is VASP in r²SCAN+rVV10.

The phonons here are calculated in the learned interatomic potential that was used for the structure search.

A powder pattern is how a laboratory would recognise the phase. The lines' places follow from the cell by Bragg's law, λ = 2d sin θ, and their strengths from the structure factor F = Σ f·exp(−2π² g·U·g)·exp(2πi g·r), summed over the atoms. Here g is the reciprocal vector of length 1/d, r an atom's place, U its tensor of mean square displacements, and f its scattering strength. For X-rays f starts at the atomic number and falls with sin θ/λ, and for neutrons it's a fixed length, which doesn't grow with the atomic number. Both come from standard tables for neutral, natural atoms. The wavelength is set to λ = 1.5406 Å (copper Kα₁) throughout.

Polymorph F3 is an ensemble of orderings, and the values are those of ordering F3-1 (P1, 60 atoms) alone. It stands for 97% of the weight at 300 K, which is its own and that of any other orderings that weren't calculated and are assigned to it. It is periodic, so disorder among the sites isn't included.

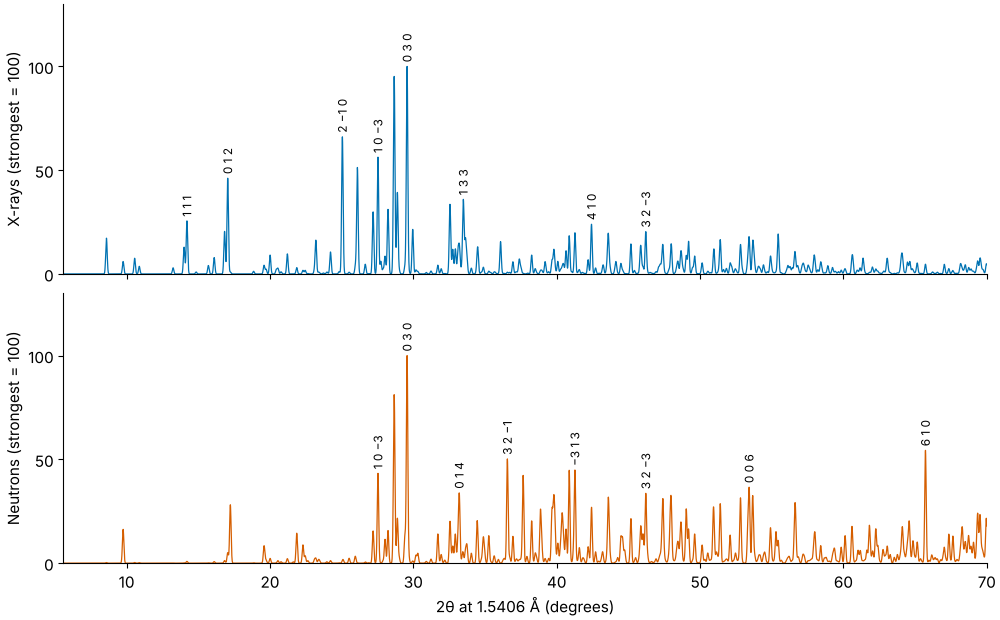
The calculated powder pattern of F3, for X-rays (top) and neutrons (bottom). Lines are given a full width of 0.12°, and some strong peaks are labelled, in the conventional cell of F3, by the reflection that adds the most at their top.

### Polymorph F3

DFT's static cell, in P1, has a = 8.491, b = 9.629 and c = 10.756 Å, with α = 72.5°, β = 90.0° and γ = 79.7°. The thermal strain comes from the learned potential's phonons in twelve strained cells. To first order it is the elastic compliance times Σ E·γ/V, where E is a mode's energy with its zero-point part, γ its Grüneisen tensor and V the volume. At 300 K that gives 0.38%, 0.33% and 0.28% along a, b and c. The cell then has a = 8.523, b = 9.660 and c = 10.786 Å, with α = 72.7°, β = 90.0° and γ = 79.6°, which is 1.1% larger in volume. The fractional coordinates are left as DFT's.

#### Thermal motion

An atom of mass m has U = Σ E·e·e*/(m·ω²), averaged over the mesh's wave vectors and summed over the branches, where E is a mode's energy with its zero-point part and e the atom's part of its eigenvector. These come from the learned potential's harmonic phonons, on a mesh of 8×6×6. A finite mesh misses a little of the longest waves' motion. At 300 K the distinct sites have the following, in Å², with B = 8π²U for the mean.

| Element and Wyckoff letter | x | y | z | Least U | Middle | Greatest | Mean U | B |
| --- | --- | --- | --- | --- | --- | --- | --- | --- |
| O a | 0.7889 | 0.6815 | 0.7611 | 0.0056 | 0.0109 | 0.0138 | 0.0101 | 0.80 |
| O a | 0.0761 | 0.9468 | 0.2500 | 0.0058 | 0.0069 | 0.0124 | 0.0084 | 0.66 |
| O a | 0.7525 | 0.8146 | 0.4245 | 0.0070 | 0.0090 | 0.0114 | 0.0091 | 0.72 |
| O a | 0.2847 | 0.9651 | 0.7292 | 0.0060 | 0.0075 | 0.0160 | 0.0098 | 0.77 |
| O a | 0.3788 | 0.1662 | 0.5174 | 0.0059 | 0.0087 | 0.0093 | 0.0080 | 0.63 |
| O a | 0.1402 | 0.8195 | 0.0690 | 0.0069 | 0.0115 | 0.0155 | 0.0113 | 0.89 |
| O a | 0.1529 | 0.3512 | 0.2832 | 0.0074 | 0.0094 | 0.0122 | 0.0097 | 0.76 |
| O a | 0.0086 | 0.4577 | 0.0493 | 0.0049 | 0.0098 | 0.0128 | 0.0092 | 0.72 |
| O a | 0.1615 | 0.4500 | 0.5604 | 0.0053 | 0.0100 | 0.0114 | 0.0089 | 0.70 |
| O a | 0.2695 | 0.8157 | 0.5612 | 0.0071 | 0.0131 | 0.0152 | 0.0118 | 0.93 |
| O a | 0.9685 | 0.7017 | 0.2737 | 0.0057 | 0.0073 | 0.0205 | 0.0112 | 0.88 |
| O a | 0.8357 | 0.4542 | 0.5752 | 0.0063 | 0.0066 | 0.0128 | 0.0085 | 0.67 |
| O a | 0.9139 | 0.0177 | 0.8071 | 0.0063 | 0.0097 | 0.0113 | 0.0091 | 0.72 |
| O a | 0.7276 | 0.2094 | 0.6014 | 0.0055 | 0.0066 | 0.0129 | 0.0083 | 0.66 |
| O a | 0.8730 | 0.1693 | 0.2757 | 0.0056 | 0.0089 | 0.0108 | 0.0084 | 0.67 |
| O a | 0.0415 | 0.3484 | 0.7845 | 0.0072 | 0.0105 | 0.0136 | 0.0104 | 0.82 |
| O a | 0.0338 | 0.2041 | 0.6053 | 0.0059 | 0.0065 | 0.0141 | 0.0088 | 0.70 |
| O a | 0.9228 | 0.9856 | 0.5609 | 0.0049 | 0.0094 | 0.0103 | 0.0082 | 0.65 |
| O a | 0.2852 | 0.6801 | 0.3050 | 0.0053 | 0.0095 | 0.0131 | 0.0093 | 0.74 |
| O a | 0.6406 | 0.8248 | 0.9182 | 0.0069 | 0.0101 | 0.0150 | 0.0107 | 0.84 |
| O a | 0.1558 | 0.7161 | 0.7926 | 0.0064 | 0.0131 | 0.0157 | 0.0117 | 0.93 |
| O a | 0.7791 | 0.9597 | 0.1795 | 0.0057 | 0.0068 | 0.0156 | 0.0094 | 0.74 |
| O a | 0.9119 | 0.1583 | 0.0271 | 0.0057 | 0.0086 | 0.0095 | 0.0079 | 0.63 |
| O a | 0.5825 | 0.9493 | 0.6679 | 0.0060 | 0.0078 | 0.0145 | 0.0094 | 0.74 |
| O a | 0.6691 | 0.3442 | 0.7855 | 0.0070 | 0.0081 | 0.0119 | 0.0090 | 0.71 |
| O a | 0.5135 | 0.4636 | 0.5553 | 0.0050 | 0.0088 | 0.0110 | 0.0083 | 0.65 |
| O a | 0.6533 | 0.4573 | 0.0551 | 0.0052 | 0.0102 | 0.0107 | 0.0087 | 0.69 |
| O a | 0.6582 | 0.7059 | 0.2448 | 0.0055 | 0.0111 | 0.0117 | 0.0094 | 0.74 |
| O a | 0.4719 | 0.7056 | 0.7742 | 0.0065 | 0.0074 | 0.0299 | 0.0146 | 1.15 |
| O a | 0.3294 | 0.4532 | 0.0775 | 0.0060 | 0.0066 | 0.0136 | 0.0087 | 0.69 |
| O a | 0.4222 | 0.0105 | 0.3109 | 0.0065 | 0.0096 | 0.0098 | 0.0086 | 0.68 |
| O a | 0.2270 | 0.2030 | 0.1137 | 0.0055 | 0.0067 | 0.0162 | 0.0095 | 0.75 |
| O a | 0.4253 | 0.1703 | 0.7663 | 0.0057 | 0.0089 | 0.0121 | 0.0089 | 0.70 |
| O a | 0.5400 | 0.3559 | 0.2845 | 0.0071 | 0.0092 | 0.0122 | 0.0095 | 0.75 |
| O a | 0.5335 | 0.2067 | 0.1098 | 0.0055 | 0.0065 | 0.0151 | 0.0091 | 0.71 |
| O a | 0.4292 | 0.9870 | 0.0637 | 0.0049 | 0.0104 | 0.0111 | 0.0088 | 0.69 |
| Si a | 0.1252 | 0.7810 | 0.2251 | 0.0046 | 0.0063 | 0.0068 | 0.0059 | 0.46 |
| Si a | 0.9105 | 0.0699 | 0.1795 | 0.0052 | 0.0053 | 0.0059 | 0.0055 | 0.43 |
| Si a | 0.6822 | 0.3714 | 0.6307 | 0.0045 | 0.0058 | 0.0069 | 0.0057 | 0.45 |
| Si a | 0.7865 | 0.7919 | 0.2834 | 0.0047 | 0.0058 | 0.0072 | 0.0059 | 0.46 |
| Si a | 0.9017 | 0.0917 | 0.6516 | 0.0046 | 0.0057 | 0.0061 | 0.0054 | 0.43 |
| Si a | 0.0219 | 0.3672 | 0.6301 | 0.0048 | 0.0057 | 0.0073 | 0.0059 | 0.47 |
| Si a | 0.6268 | 0.7854 | 0.7837 | 0.0049 | 0.0065 | 0.0079 | 0.0064 | 0.51 |
| Si a | 0.4156 | 0.0748 | 0.6679 | 0.0053 | 0.0056 | 0.0062 | 0.0057 | 0.45 |
| Si a | 0.1759 | 0.3709 | 0.1305 | 0.0044 | 0.0058 | 0.0075 | 0.0059 | 0.47 |
| Si a | 0.2903 | 0.7984 | 0.7137 | 0.0053 | 0.0062 | 0.0078 | 0.0064 | 0.51 |
| Si a | 0.4047 | 0.0898 | 0.1570 | 0.0045 | 0.0057 | 0.0062 | 0.0054 | 0.43 |
| Si a | 0.5170 | 0.3721 | 0.1310 | 0.0046 | 0.0054 | 0.0072 | 0.0058 | 0.45 |
| Sr a | 0.6447 | 0.0866 | 0.4216 | 0.0064 | 0.0073 | 0.0075 | 0.0071 | 0.56 |
| Sr a | 0.1596 | 0.0817 | 0.4173 | 0.0067 | 0.0076 | 0.0082 | 0.0075 | 0.59 |
| Sr a | 0.4827 | 0.7337 | 0.4376 | 0.0060 | 0.0076 | 0.0099 | 0.0078 | 0.62 |
| Sr a | 0.6653 | 0.0807 | 0.9302 | 0.0067 | 0.0071 | 0.0078 | 0.0072 | 0.57 |
| Cd a | 0.3281 | 0.4200 | 0.4023 | 0.0065 | 0.0073 | 0.0088 | 0.0075 | 0.60 |
| Cd a | 0.8345 | 0.4180 | 0.9039 | 0.0061 | 0.0076 | 0.0124 | 0.0087 | 0.69 |
| Pb a | 0.9713 | 0.7303 | 0.5889 | 0.0062 | 0.0084 | 0.0097 | 0.0081 | 0.64 |
| Pb a | 0.8306 | 0.4319 | 0.2441 | 0.0078 | 0.0097 | 0.0112 | 0.0095 | 0.75 |
| Pb a | 0.9726 | 0.7374 | 0.9418 | 0.0074 | 0.0090 | 0.0099 | 0.0088 | 0.69 |
| Pb a | 0.4636 | 0.7370 | 0.0782 | 0.0065 | 0.0072 | 0.0092 | 0.0076 | 0.60 |
| Pb a | 0.1403 | 0.0850 | 0.9176 | 0.0075 | 0.0090 | 0.0098 | 0.0088 | 0.69 |
| Pb a | 0.3452 | 0.4208 | 0.7438 | 0.0072 | 0.0101 | 0.0108 | 0.0094 | 0.74 |

| T (K) | Mean U of O | Mean U of Si | Mean U of Sr | Mean U of Cd | Mean U of Pb |
| --- | --- | --- | --- | --- | --- |
| 0 | 0.0034 | 0.0018 | 0.0016 | 0.0015 | 0.0012 |
| 100 | 0.0046 | 0.0027 | 0.0028 | 0.0030 | 0.0031 |
| 200 | 0.0069 | 0.0042 | 0.0051 | 0.0055 | 0.0059 |
| 300 | 0.0095 | 0.0058 | 0.0074 | 0.0081 | 0.0087 |
| 400 | 0.0122 | 0.0075 | 0.0098 | 0.0108 | 0.0116 |
| 600 | 0.0178 | 0.0111 | 0.0146 | 0.0161 | 0.0173 |
| 900 | 0.0264 | 0.0164 | 0.0218 | 0.0240 | 0.0259 |

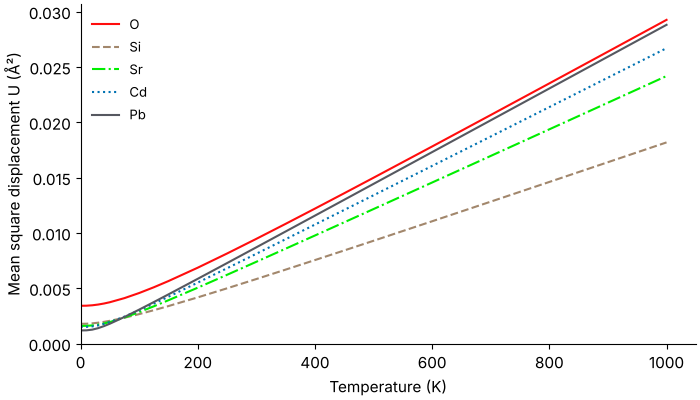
The harmonic mean square displacement along one direction in F3, averaged over directions and over each element's atoms. What remains at 0 K is zero-point motion.

#### The strongest X-ray line, worked through

For 0 3 0, d = 3.0191 Å, so 2θ = 29.56° and sin θ/λ = 0.1656 per Å. Each element's sum is over its atoms in the calculated cell of 60, and holds their phases and thermal factors.

| Element | f (electrons) | Sum, real part | Imaginary part |
| --- | --- | --- | --- |
| O | 6.21 | 0.252 | 4.297 |
| Si | 10.39 | 0.518 | 9.333 |
| Sr | 31.48 | 0.317 | 3.886 |
| Cd | 40.99 | −0.086 | 1.958 |
| Pb | 72.33 | 0.442 | 5.725 |

Adding f times each sum gives |F| = 741.7 electrons. The line's strength is |F|² times the number of equivalent reflections, 2, times the Lorentz and polarisation factor (1 + cos²2θ)/(sin²θ·cos θ) = 27.9. Neutrons have the same form without the factor 1 + cos²2θ.

#### Lines

From 2θ = 3.1° to 70°, 386 distinct reflections reach 1% of the strongest for X-rays or for neutrons. These are the 150 strongest. Reflections that overlap are listed apart.

| h k l | d (Å) | 2θ (°) | Equivalents | X-ray F (electrons) | X-ray strength (strongest = 100) | Neutron F (fm) | Neutron strength (strongest = 100) |
| --- | --- | --- | --- | --- | --- | --- | --- |
| 0 0 1 | 10.2809 | 8.59 | 2 | 86.7 | 17.3 | 2.5 | 0.3 |
| 0 1 0 | 9.0573 | 9.76 | 2 | 58.1 | 6.0 | 21.2 | 16.3 |
| 1 0 0 | 8.3698 | 10.56 | 2 | 70.7 | 7.6 | 3.1 | 0.3 |
| 1 0 1 | 6.3166 | 14.01 | 2 | 122.8 | 12.9 | 2.9 | 0.1 |
| 1 1 1 | 6.2287 | 14.21 | 2 | 175.5 | 25.6 | 7.0 | 0.9 |
| −1 1 1 | 5.4974 | 16.11 | 2 | 110.7 | 7.9 | 7.4 | 0.7 |
| 1 1 −1 | 5.2626 | 16.83 | 2 | 186.8 | 20.6 | 10.0 | 1.2 |
| 0 1 2 | 5.1955 | 17.05 | 2 | 284.1 | 46.3 | 20.4 | 5.0 |
| 0 0 2 | 5.1405 | 17.24 | 2 | 40.8 | 0.9 | 48.8 | 28.2 |
| 0 2 0 | 4.5286 | 19.59 | 2 | 75.5 | 2.5 | 25.4 | 5.9 |
| 1 2 1 | 4.4338 | 20.01 | 2 | 148.6 | 9.1 | 16.1 | 2.3 |
| 2 0 0 | 4.1849 | 21.21 | 2 | 162.7 | 9.7 | 16.6 | 2.2 |
| 0 2 2 | 4.0612 | 21.87 | 2 | 94.5 | 3.1 | 44.1 | 14.5 |
| 0 1 −2 | 3.9834 | 22.30 | 2 | 72.7 | 1.7 | 35.0 | 8.8 |
| −1 2 1 | 3.8306 | 23.20 | 2 | 229.9 | 16.0 | 18.1 | 2.2 |
| 1 2 −1 | 3.6714 | 24.22 | 2 | 195.9 | 10.6 | 14.2 | 1.2 |
| 2 −1 0 | 3.5521 | 25.05 | 2 | 502.6 | 65.3 | 9.0 | 0.5 |
| 2 2 0 | 3.4115 | 26.10 | 2 | 465.2 | 51.3 | 4.5 | 0.1 |
| −1 1 3 | 3.2768 | 27.19 | 2 | 371.6 | 30.0 | 56.4 | 15.6 |
| 1 0 −3 | 3.2369 | 27.53 | 2 | 516.2 | 56.4 | 95.2 | 43.4 |
| 1 −2 1 | 3.2145 | 27.73 | 2 | 170.8 | 6.1 | 5.2 | 0.1 |
| −2 1 2 | 3.1813 | 28.02 | 2 | 204.0 | 8.5 | 49.8 | 11.5 |
| 2 0 2 | 3.1583 | 28.23 | 2 | 390.3 | 30.5 | 57.0 | 14.8 |
| 2 2 2 | 3.1144 | 28.64 | 2 | 363.7 | 25.7 | 73.4 | 23.9 |
| 1 2 3 | 3.1123 | 28.66 | 2 | 419.9 | 34.3 | 77.8 | 26.8 |
| 1 0 3 | 3.1098 | 28.68 | 2 | 460.2 | 41.1 | 89.9 | 35.8 |
| 2 1 −2 | 3.0884 | 28.89 | 2 | 453.4 | 39.3 | 70.3 | 21.6 |
| 0 3 2 | 3.0346 | 29.41 | 2 | 130.4 | 3.1 | 54.6 | 12.6 |
| 0 3 0 | 3.0191 | 29.56 | 2 | 741.7 | 100.0 | 154.6 | 100.0 |
| 0 2 −2 | 2.9804 | 29.96 | 2 | 349.1 | 21.5 | 16.0 | 1.0 |
| 2 −2 0 | 2.8195 | 31.71 | 2 | 144.0 | 3.2 | 61.5 | 13.9 |
| −2 2 2 | 2.7487 | 32.55 | 2 | 438.5 | 28.4 | 66.3 | 15.4 |
| 3 1 1 | 2.7456 | 32.59 | 2 | 209.5 | 6.5 | 41.3 | 5.9 |
| 3 0 −1 | 2.7323 | 32.75 | 2 | 284.6 | 11.8 | 48.6 | 8.2 |
| 2 −1 2 | 2.7177 | 32.93 | 2 | 284.1 | 11.6 | 58.4 | 11.7 |
| 2 3 0 | 2.7027 | 33.12 | 2 | 251.6 | 9.0 | 46.9 | 7.4 |
| 0 1 4 | 2.6959 | 33.20 | 2 | 132.8 | 2.5 | 87.4 | 25.7 |
| 3 1 −1 | 2.6950 | 33.22 | 2 | 262.9 | 9.8 | 42.7 | 6.1 |
| 1 3 3 | 2.6753 | 33.47 | 2 | 391.4 | 21.3 | 21.8 | 1.6 |
| 1 −1 3 | 2.6720 | 33.51 | 2 | 340.6 | 16.1 | 9.5 | 0.3 |
| 2 3 2 | 2.6622 | 33.64 | 2 | 337.5 | 15.7 | 42.5 | 5.9 |
| 3 0 1 | 2.6545 | 33.74 | 2 | 226.5 | 7.0 | 50.5 | 8.3 |
| 3 2 1 | 2.6013 | 34.45 | 2 | 174.5 | 4.0 | 75.6 | 18.0 |
| 0 2 4 | 2.5977 | 34.50 | 2 | 280.2 | 10.2 | 34.7 | 3.8 |
| 0 0 4 | 2.5702 | 34.88 | 2 | 137.2 | 2.4 | 50.6 | 7.9 |
| −3 1 1 | 2.5433 | 35.26 | 2 | 102.7 | 1.3 | 66.4 | 13.3 |
| −1 3 3 | 2.4871 | 36.08 | 2 | 363.6 | 15.6 | 3.9 | 0.0 |
| 3 2 −1 | 2.4559 | 36.56 | 2 | 85.7 | 0.8 | 133.7 | 50.4 |
| 1 −3 1 | 2.4310 | 36.95 | 2 | 227.9 | 5.8 | 68.2 | 12.8 |
| 1 2 −3 | 2.4029 | 37.40 | 2 | 240.9 | 6.3 | 23.5 | 1.5 |
| 3 −1 1 | 2.3867 | 37.66 | 2 | 54.3 | 0.3 | 126.0 | 42.4 |
| 0 4 2 | 2.3509 | 38.25 | 2 | 296.2 | 9.1 | 88.7 | 20.4 |
| 0 3 −2 | 2.3155 | 38.86 | 2 | 117.8 | 1.4 | 97.1 | 23.8 |
| 3 3 1 | 2.3107 | 38.95 | 2 | 106.8 | 1.1 | 55.9 | 7.9 |
| 0 1 −4 | 2.2969 | 39.19 | 2 | 239.8 | 5.7 | 29.4 | 2.2 |
| −2 1 4 | 2.2702 | 39.67 | 2 | 254.4 | 6.2 | 98.0 | 23.4 |
| 0 4 0 | 2.2643 | 39.78 | 2 | 168.0 | 2.7 | 73.3 | 13.0 |
| 2 1 4 | 2.2626 | 39.81 | 2 | 298.2 | 8.5 | 73.5 | 13.1 |
| 2 2 4 | 2.2590 | 39.88 | 2 | 151.6 | 2.2 | 80.6 | 15.6 |
| 2 0 −4 | 2.2482 | 40.08 | 2 | 252.4 | 6.0 | 62.0 | 9.2 |
| −3 2 1 | 2.2381 | 40.26 | 2 | 143.3 | 1.9 | 52.7 | 6.6 |
| 1 4 3 | 2.2328 | 40.36 | 2 | 140.0 | 1.8 | 83.3 | 16.4 |
| 1 −2 3 | 2.2300 | 40.42 | 2 | 142.1 | 1.9 | 60.1 | 8.5 |
| 3 0 −3 | 2.2268 | 40.48 | 2 | 195.7 | 3.5 | 56.6 | 7.5 |
| 3 1 3 | 2.2177 | 40.65 | 2 | 318.6 | 9.2 | 82.3 | 15.8 |
| 3 2 3 | 2.2062 | 40.87 | 2 | 454.0 | 18.5 | 139.6 | 44.9 |
| 2 3 −2 | 2.1905 | 41.18 | 2 | 51.4 | 0.2 | 47.1 | 5.1 |
| −3 1 3 | 2.1856 | 41.27 | 2 | 476.2 | 19.9 | 139.6 | 44.2 |
| 2 4 0 | 2.1705 | 41.57 | 2 | 150.4 | 2.0 | 51.9 | 6.0 |
| 4 1 0 | 2.1289 | 42.43 | 2 | 538.6 | 23.9 | 107.3 | 24.9 |
| 1 4 −1 | 2.1153 | 42.71 | 2 | 188.4 | 2.9 | 50.7 | 5.5 |
| 1 1 5 | 2.0754 | 43.57 | 2 | 278.5 | 6.0 | 18.7 | 0.7 |
| −1 4 3 | 2.0739 | 43.61 | 2 | 400.4 | 12.4 | 114.5 | 26.9 |
| −1 2 5 | 2.0500 | 44.14 | 2 | 254.2 | 4.9 | 13.5 | 0.4 |
| −3 2 3 | 2.0354 | 44.48 | 2 | 258.4 | 5.0 | 77.3 | 11.9 |
| 0 4 4 | 2.0306 | 44.59 | 2 | 136.9 | 1.4 | 72.6 | 10.4 |
| 1 0 −5 | 2.0238 | 44.74 | 2 | 37.3 | 0.1 | 54.4 | 5.8 |
| 1 3 −3 | 2.0055 | 45.18 | 2 | 445.9 | 14.2 | 105.3 | 21.4 |
| 4 0 −2 | 1.9779 | 45.84 | 2 | 361.2 | 9.0 | 75.4 | 10.7 |
| 4 1 2 | 1.9759 | 45.89 | 2 | 299.8 | 6.2 | 69.6 | 9.1 |
| 1 0 5 | 1.9709 | 46.01 | 2 | 207.7 | 3.0 | 80.3 | 12.1 |
| 3 2 −3 | 1.9631 | 46.21 | 2 | 440.3 | 13.2 | 113.5 | 23.9 |
| 4 2 2 | 1.9620 | 46.23 | 2 | 245.9 | 4.1 | 66.1 | 8.1 |
| −1 3 5 | 1.9195 | 47.32 | 2 | 183.9 | 2.2 | 54.2 | 5.3 |
| 3 −1 3 | 1.9167 | 47.39 | 2 | 381.4 | 9.3 | 101.0 | 18.2 |
| −2 4 2 | 1.9153 | 47.43 | 2 | 225.0 | 3.2 | 85.3 | 12.9 |
| 0 5 2 | 1.8978 | 47.89 | 2 | 78.2 | 0.4 | 74.9 | 9.8 |
| 4 3 0 | 1.8956 | 47.95 | 2 | 245.5 | 3.8 | 88.6 | 13.7 |
| 2 2 −4 | 1.8945 | 47.98 | 2 | 230.0 | 3.3 | 55.8 | 5.4 |
| 2 −3 2 | 1.8938 | 48.00 | 2 | 365.6 | 8.3 | 87.8 | 13.4 |
| 1 1 −5 | 1.8770 | 48.46 | 2 | 290.1 | 5.1 | 69.2 | 8.2 |
| 1 5 3 | 1.8704 | 48.64 | 2 | 330.2 | 6.6 | 88.0 | 13.2 |
| 1 −3 3 | 1.8682 | 48.70 | 2 | 333.7 | 6.7 | 77.5 | 10.2 |
| 2 5 2 | 1.8562 | 49.04 | 2 | 376.8 | 8.4 | 121.8 | 24.9 |
| 2 −4 0 | 1.8505 | 49.20 | 2 | 509.7 | 15.3 | 97.9 | 16.0 |
| 2 4 −2 | 1.8357 | 49.62 | 2 | 384.0 | 8.5 | 92.0 | 13.9 |
| 1 4 5 | 1.8177 | 50.15 | 2 | 296.9 | 5.0 | 71.8 | 8.3 |
| 0 2 6 | 1.7919 | 50.92 | 2 | 196.8 | 2.1 | 105.6 | 17.6 |
| 2 5 0 | 1.7903 | 50.97 | 2 | 444.0 | 10.7 | 90.8 | 13.0 |
| 4 −2 0 | 1.7760 | 51.41 | 2 | 552.2 | 16.3 | 135.5 | 28.5 |
| 3 3 −3 | 1.7542 | 52.10 | 2 | 298.4 | 4.6 | 93.0 | 13.1 |
| 0 3 6 | 1.7318 | 52.82 | 2 | 525.1 | 13.8 | 144.4 | 31.0 |
| 3 5 1 | 1.7164 | 53.33 | 2 | 121.1 | 0.7 | 101.1 | 15.0 |
| 0 0 6 | 1.7135 | 53.43 | 2 | 499.4 | 12.2 | 148.8 | 32.3 |
| 3 −2 3 | 1.7070 | 53.65 | 2 | 363.3 | 6.4 | 114.6 | 19.0 |
| 4 4 0 | 1.7058 | 53.69 | 2 | 446.8 | 9.7 | 104.8 | 15.9 |
| 3 5 3 | 1.6710 | 54.90 | 2 | 381.5 | 6.7 | 94.9 | 12.6 |
| −3 4 1 | 1.6602 | 55.29 | 2 | 80.0 | 0.3 | 100.6 | 14.0 |
| 2 2 6 | 1.6563 | 55.43 | 2 | 474.1 | 10.1 | 66.7 | 6.1 |
| −2 1 6 | 1.6553 | 55.47 | 2 | 444.4 | 8.9 | 60.7 | 5.1 |
| −3 4 3 | 1.6252 | 56.58 | 2 | 381.7 | 6.3 | 99.1 | 13.1 |
| −2 5 2 | 1.6237 | 56.64 | 2 | 376.9 | 6.1 | 113.6 | 17.2 |
| 0 4 6 | 1.6227 | 56.68 | 2 | 116.1 | 0.6 | 66.2 | 5.8 |
| 1 6 3 | 1.5902 | 57.95 | 2 | 355.6 | 5.1 | 68.0 | 5.9 |
| 1 −4 3 | 1.5885 | 58.02 | 2 | 323.1 | 4.2 | 63.5 | 5.2 |
| 3 5 −1 | 1.5883 | 58.02 | 2 | 37.9 | 0.1 | 73.2 | 6.9 |
| 2 6 2 | 1.5785 | 58.42 | 2 | 263.1 | 2.8 | 72.3 | 6.6 |
| 4 2 −4 | 1.5442 | 59.85 | 2 | 215.0 | 1.7 | 73.5 | 6.6 |
| 3 −4 1 | 1.5380 | 60.11 | 2 | 74.0 | 0.2 | 63.6 | 4.9 |
| 2 1 −6 | 1.5377 | 60.13 | 2 | 205.7 | 1.6 | 69.3 | 5.8 |
| 5 1 −3 | 1.5270 | 60.59 | 2 | 386.7 | 5.5 | 42.8 | 2.2 |
| 3 2 −5 | 1.5270 | 60.59 | 2 | 116.4 | 0.5 | 109.9 | 14.5 |
| 5 1 3 | 1.5255 | 60.66 | 2 | 389.4 | 5.6 | 45.0 | 2.4 |
| 0 6 4 | 1.5173 | 61.02 | 2 | 103.3 | 0.4 | 69.6 | 5.7 |
| 0 6 0 | 1.5095 | 61.37 | 2 | 419.2 | 6.3 | 15.5 | 0.3 |
| 3 −1 5 | 1.4999 | 61.80 | 2 | 129.0 | 0.6 | 118.2 | 16.2 |
| 0 4 −4 | 1.4902 | 62.25 | 2 | 234.9 | 1.9 | 97.8 | 11.0 |
| −2 4 6 | 1.4731 | 63.06 | 2 | 448.3 | 6.8 | 83.9 | 8.0 |
| 2 5 6 | 1.4529 | 64.04 | 2 | 426.8 | 5.9 | 62.4 | 4.3 |
| 2 −1 6 | 1.4513 | 64.11 | 2 | 475.5 | 7.3 | 119.9 | 15.8 |
| 1 −3 5 | 1.4441 | 64.47 | 2 | 196.3 | 1.2 | 72.6 | 5.8 |
| 5 4 −1 | 1.4418 | 64.59 | 2 | 183.4 | 1.1 | 97.9 | 10.4 |
| 5 −2 1 | 1.4366 | 64.85 | 2 | 144.0 | 0.7 | 91.6 | 9.1 |
| 2 2 −6 | 1.4308 | 65.15 | 2 | 405.1 | 5.1 | 96.0 | 9.9 |
| 6 1 0 | 1.4197 | 65.72 | 2 | 374.6 | 4.3 | 220.9 | 52.0 |
| 6 0 0 | 1.3950 | 67.04 | 2 | 388.8 | 4.5 | 81.2 | 6.8 |
| 4 6 2 | 1.3892 | 67.35 | 2 | 198.3 | 1.1 | 88.9 | 8.1 |
| 3 6 −1 | 1.3840 | 67.64 | 2 | 217.1 | 1.4 | 109.9 | 12.4 |
| −4 4 4 | 1.3744 | 68.18 | 2 | 230.4 | 1.5 | 74.4 | 5.6 |
| 6 2 2 | 1.3728 | 68.27 | 2 | 51.0 | 0.1 | 75.6 | 5.8 |
| 6 1 −2 | 1.3722 | 68.30 | 2 | 145.9 | 0.6 | 97.2 | 9.5 |
| 6 3 0 | 1.3686 | 68.50 | 2 | 373.9 | 3.9 | 93.6 | 8.8 |
| 6 1 2 | 1.3647 | 68.73 | 2 | 244.3 | 1.7 | 95.1 | 9.1 |
| 3 6 5 | 1.3618 | 68.89 | 2 | 272.4 | 2.1 | 78.8 | 6.2 |
| 0 6 6 | 1.3537 | 69.36 | 2 | 451.7 | 5.6 | 138.7 | 19.0 |
| 4 6 0 | 1.3513 | 69.50 | 2 | 273.5 | 2.0 | 84.9 | 7.1 |
| −4 2 6 | 1.3511 | 69.52 | 2 | 351.6 | 3.4 | 83.9 | 6.9 |
| −5 3 3 | 1.3507 | 69.54 | 2 | 170.3 | 0.8 | 73.1 | 5.3 |
| 3 −5 1 | 1.3436 | 69.96 | 2 | 192.6 | 1.0 | 131.5 | 16.9 |
| 4 1 6 | 1.3434 | 69.98 | 2 | 384.1 | 4.0 | 71.5 | 5.0 |

### Limits

As a test, six supercells were drawn from the harmonic phonons' own distribution of displacements, with zero-point motion. This is the rms force that the harmonic constants miss in them, as a share of the whole, at the first of 100, 300 and 600 K where it passes 40%. The test's supercell is smaller than the phonons', and has harmonic constants of its own. A large share need not shift an element's mean frequency much.

| T (K) | All atoms of F3 | O | Si | Sr | Cd | Pb |
| --- | --- | --- | --- | --- | --- | --- |
| 600 | 26% | 28% | 21% | 34% | 47% | 39% |

Texture, absorption, anomalous scattering and diffuse scattering are left out. Each ordering is periodic, so lines that come only from its order would be weaker, broader or absent in a disordered sample. Neutrons are strongly absorbed by natural Cd, and that absorption is left out. For Cd in F3 47% of the rms force isn't harmonic at 600 K, so that element's motion is rough from there. No separate long-range electric term is added to the phonons, so the splitting of longitudinal from transverse optical modes is missing at Γ and rough near it.

## Local structure and the atoms' vibrations of polymorph F3

The phonons here are calculated in the learned interatomic potential that was used for the structure search.

Total scattering and X-ray absorption fine structure see distances between atoms, blurred by vibration. Neighbours tend to move together, so the blur is less than their separate motions would give. For two atoms joined by the unit vector d, the mean square relative displacement is σ² = d·U₁·d + d·U₂·d − 2⟨(d·u₁)(d·u₂)⟩, where U is an atom's own mean square displacement and the last term is summed over all the phonons with their phases.

Polymorph F3 is an ensemble of orderings, and the values are those of ordering F3-1 (P1, 60 atoms) alone. It stands for 97% of the weight at 300 K, which is its own and that of any other orderings that weren't calculated and are assigned to it. It is periodic, so disorder among the sites isn't included.

### Polymorph F3

The phonons are the learned potential's, from a supercell of 3180 atoms and a mesh of 8×6×6 wave vectors. Distances are those of its static structure, with no thermal expansion.

#### Near contacts

Each row is a set of contacts that symmetry makes equal, in the first shell of its two elements. Two elements are listed if their shortest distance is within 1.25 times the larger of their nearest-neighbour distances. A shell ends at the widest gap in their distances that begins within 1.35 times the shortest. σ² is in Å². The last column is the share of the two atoms' separate motion at 300 K that their moving together removes.

| Pair | Length (Å) | In the primitive cell | σ² at 20 K | σ² at 100 K | σ² at 200 K | σ² at 300 K | σ² at 450 K | σ² at 600 K | Correlation |
| --- | --- | --- | --- | --- | --- | --- | --- | --- | --- |
| Si–O | 1.589 | 1 | 0.0016 | 0.0016 | 0.0017 | 0.0017 | 0.0018 | 0.0020 | 85% |
| Si–O | 1.591 | 1 | 0.0017 | 0.0017 | 0.0017 | 0.0017 | 0.0018 | 0.0020 | 87% |
| Si–O | 1.593 | 1 | 0.0017 | 0.0017 | 0.0017 | 0.0017 | 0.0019 | 0.0021 | 83% |
| Si–O | 1.595 | 1 | 0.0017 | 0.0017 | 0.0017 | 0.0017 | 0.0019 | 0.0021 | 83% |
| Si–O | 1.599 | 1 | 0.0017 | 0.0017 | 0.0017 | 0.0018 | 0.0019 | 0.0021 | 89% |
| Si–O | 1.599 | 1 | 0.0017 | 0.0017 | 0.0017 | 0.0018 | 0.0019 | 0.0021 | 82% |
| Si–O | 1.600 | 1 | 0.0017 | 0.0017 | 0.0017 | 0.0018 | 0.0019 | 0.0022 | 83% |
| Si–O | 1.601 | 1 | 0.0017 | 0.0017 | 0.0017 | 0.0018 | 0.0019 | 0.0022 | 85% |
| Si–O | 1.602 | 1 | 0.0017 | 0.0017 | 0.0018 | 0.0018 | 0.0020 | 0.0022 | 85% |
| Si–O | 1.603 | 1 | 0.0017 | 0.0017 | 0.0017 | 0.0018 | 0.0019 | 0.0022 | 82% |
| Si–O | 1.603 | 1 | 0.0017 | 0.0017 | 0.0017 | 0.0018 | 0.0019 | 0.0022 | 84% |
| Si–O | 1.604 | 1 | 0.0017 | 0.0017 | 0.0017 | 0.0018 | 0.0019 | 0.0022 | 84% |
| Si–O | 1.606 | 1 | 0.0017 | 0.0017 | 0.0018 | 0.0018 | 0.0020 | 0.0022 | 84% |
| Si–O | 1.607 | 1 | 0.0017 | 0.0018 | 0.0018 | 0.0018 | 0.0020 | 0.0022 | 88% |
| Si–O | 1.608 | 1 | 0.0018 | 0.0018 | 0.0018 | 0.0018 | 0.0020 | 0.0022 | 88% |
| Si–O | 1.608 | 1 | 0.0018 | 0.0018 | 0.0018 | 0.0018 | 0.0020 | 0.0022 | 87% |
| Si–O | 1.614 | 1 | 0.0018 | 0.0018 | 0.0018 | 0.0019 | 0.0020 | 0.0023 | 83% |
| Si–O | 1.614 | 1 | 0.0018 | 0.0018 | 0.0018 | 0.0018 | 0.0020 | 0.0023 | 81% |
| Si–O | 1.615 | 1 | 0.0018 | 0.0018 | 0.0018 | 0.0019 | 0.0020 | 0.0023 | 87% |
| Si–O | 1.615 | 1 | 0.0018 | 0.0018 | 0.0018 | 0.0019 | 0.0021 | 0.0023 | 87% |
| Si–O | 1.615 | 1 | 0.0018 | 0.0018 | 0.0018 | 0.0019 | 0.0020 | 0.0023 | 87% |
| Si–O | 1.616 | 1 | 0.0018 | 0.0018 | 0.0018 | 0.0019 | 0.0020 | 0.0023 | 81% |
| Si–O | 1.617 | 1 | 0.0018 | 0.0018 | 0.0018 | 0.0019 | 0.0021 | 0.0023 | 80% |
| Si–O | 1.619 | 1 | 0.0018 | 0.0018 | 0.0018 | 0.0019 | 0.0021 | 0.0024 | 87% |
| Si–O | 1.643 | 1 | 0.0019 | 0.0019 | 0.0019 | 0.0020 | 0.0022 | 0.0025 | 83% |
| Si–O | 1.647 | 1 | 0.0019 | 0.0019 | 0.0019 | 0.0020 | 0.0023 | 0.0026 | 85% |
| Si–O | 1.651 | 1 | 0.0019 | 0.0019 | 0.0019 | 0.0020 | 0.0023 | 0.0026 | 83% |
| Si–O | 1.651 | 1 | 0.0019 | 0.0019 | 0.0019 | 0.0020 | 0.0023 | 0.0026 | 83% |
| Si–O | 1.652 | 1 | 0.0019 | 0.0019 | 0.0020 | 0.0020 | 0.0023 | 0.0026 | 83% |
| Si–O | 1.652 | 1 | 0.0019 | 0.0019 | 0.0019 | 0.0020 | 0.0023 | 0.0026 | 83% |
| Si–O | 1.652 | 1 | 0.0019 | 0.0019 | 0.0020 | 0.0021 | 0.0023 | 0.0026 | 83% |
| Si–O | 1.654 | 1 | 0.0019 | 0.0019 | 0.0020 | 0.0021 | 0.0023 | 0.0027 | 84% |
| Si–O | 1.654 | 1 | 0.0019 | 0.0019 | 0.0020 | 0.0021 | 0.0023 | 0.0027 | 83% |
| Si–O | 1.654 | 1 | 0.0019 | 0.0019 | 0.0020 | 0.0020 | 0.0023 | 0.0026 | 82% |
| Si–O | 1.656 | 1 | 0.0020 | 0.0020 | 0.0020 | 0.0021 | 0.0023 | 0.0027 | 82% |
| Si–O | 1.658 | 1 | 0.0019 | 0.0019 | 0.0020 | 0.0021 | 0.0023 | 0.0027 | 82% |
| Si–O | 1.660 | 1 | 0.0020 | 0.0020 | 0.0020 | 0.0021 | 0.0024 | 0.0028 | 83% |
| Si–O | 1.660 | 1 | 0.0020 | 0.0020 | 0.0020 | 0.0021 | 0.0024 | 0.0027 | 83% |
| Si–O | 1.661 | 1 | 0.0020 | 0.0020 | 0.0020 | 0.0021 | 0.0024 | 0.0028 | 83% |
| Si–O | 1.662 | 1 | 0.0020 | 0.0020 | 0.0020 | 0.0021 | 0.0024 | 0.0028 | 82% |
| Si–O | 1.663 | 1 | 0.0020 | 0.0020 | 0.0020 | 0.0021 | 0.0024 | 0.0028 | 82% |
| Si–O | 1.663 | 1 | 0.0020 | 0.0020 | 0.0020 | 0.0021 | 0.0024 | 0.0028 | 81% |
| Si–O | 1.664 | 1 | 0.0020 | 0.0020 | 0.0020 | 0.0021 | 0.0024 | 0.0028 | 81% |
| Si–O | 1.665 | 1 | 0.0020 | 0.0020 | 0.0020 | 0.0021 | 0.0024 | 0.0027 | 84% |
| Si–O | 1.672 | 1 | 0.0021 | 0.0021 | 0.0021 | 0.0022 | 0.0025 | 0.0029 | 81% |
| Si–O | 1.672 | 1 | 0.0020 | 0.0020 | 0.0021 | 0.0022 | 0.0025 | 0.0029 | 81% |
| Si–O | 1.675 | 1 | 0.0020 | 0.0020 | 0.0021 | 0.0022 | 0.0025 | 0.0029 | 82% |
| Si–O | 1.684 | 1 | 0.0021 | 0.0021 | 0.0022 | 0.0023 | 0.0026 | 0.0031 | 81% |
| Sr–O | 2.407 | 1 | 0.0033 | 0.0035 | 0.0044 | 0.0056 | 0.0077 | 0.0099 | 65% |
| Sr–O | 2.417 | 1 | 0.0033 | 0.0036 | 0.0046 | 0.0059 | 0.0082 | 0.0105 | 65% |
| Sr–O | 2.498 | 1 | 0.0037 | 0.0040 | 0.0052 | 0.0068 | 0.0095 | 0.0123 | 53% |
| Sr–O | 2.521 | 1 | 0.0041 | 0.0045 | 0.0060 | 0.0079 | 0.0111 | 0.0144 | 49% |
| Sr–O | 2.544 | 1 | 0.0042 | 0.0047 | 0.0064 | 0.0085 | 0.0120 | 0.0156 | 48% |
| Sr–O | 2.546 | 1 | 0.0041 | 0.0046 | 0.0062 | 0.0083 | 0.0117 | 0.0152 | 47% |
| Sr–O | 2.549 | 1 | 0.0042 | 0.0046 | 0.0062 | 0.0082 | 0.0115 | 0.0149 | 50% |
| Sr–O | 2.549 | 1 | 0.0044 | 0.0049 | 0.0066 | 0.0089 | 0.0126 | 0.0164 | 51% |
| Sr–O | 2.551 | 1 | 0.0041 | 0.0047 | 0.0066 | 0.0089 | 0.0126 | 0.0164 | 44% |
| Sr–O | 2.553 | 1 | 0.0046 | 0.0053 | 0.0076 | 0.0103 | 0.0147 | 0.0192 | 51% |
| Sr–O | 2.554 | 1 | 0.0043 | 0.0047 | 0.0062 | 0.0082 | 0.0115 | 0.0150 | 47% |
| Sr–O | 2.554 | 1 | 0.0042 | 0.0048 | 0.0066 | 0.0089 | 0.0125 | 0.0163 | 48% |
| Sr–O | 2.555 | 1 | 0.0045 | 0.0050 | 0.0068 | 0.0092 | 0.0130 | 0.0170 | 48% |
| Sr–O | 2.556 | 1 | 0.0043 | 0.0048 | 0.0065 | 0.0088 | 0.0124 | 0.0161 | 45% |
| Sr–O | 2.572 | 1 | 0.0043 | 0.0049 | 0.0067 | 0.0090 | 0.0128 | 0.0167 | 44% |
| Sr–O | 2.577 | 1 | 0.0045 | 0.0051 | 0.0070 | 0.0094 | 0.0134 | 0.0175 | 43% |
| Sr–O | 2.589 | 1 | 0.0048 | 0.0055 | 0.0076 | 0.0102 | 0.0146 | 0.0191 | 47% |
| Sr–O | 2.589 | 1 | 0.0047 | 0.0053 | 0.0073 | 0.0098 | 0.0140 | 0.0183 | 43% |
| Sr–O | 2.597 | 1 | 0.0045 | 0.0051 | 0.0071 | 0.0095 | 0.0135 | 0.0176 | 41% |
| Sr–O | 2.604 | 1 | 0.0046 | 0.0052 | 0.0073 | 0.0099 | 0.0141 | 0.0185 | 42% |
| Sr–O | 2.654 | 1 | 0.0048 | 0.0055 | 0.0077 | 0.0104 | 0.0149 | 0.0195 | 34% |
| Sr–O | 2.659 | 1 | 0.0049 | 0.0056 | 0.0079 | 0.0107 | 0.0152 | 0.0199 | 35% |
| Sr–O | 2.683 | 1 | 0.0040 | 0.0049 | 0.0072 | 0.0098 | 0.0140 | 0.0183 | 34% |
| Sr–O | 2.686 | 1 | 0.0051 | 0.0060 | 0.0087 | 0.0120 | 0.0172 | 0.0225 | 32% |
| Sr–O | 2.687 | 1 | 0.0041 | 0.0051 | 0.0076 | 0.0104 | 0.0149 | 0.0195 | 36% |
| Sr–O | 2.693 | 1 | 0.0043 | 0.0054 | 0.0080 | 0.0110 | 0.0157 | 0.0206 | 34% |
| Sr–O | 2.704 | 1 | 0.0042 | 0.0051 | 0.0075 | 0.0103 | 0.0147 | 0.0193 | 32% |
| Sr–O | 2.708 | 1 | 0.0044 | 0.0055 | 0.0083 | 0.0114 | 0.0164 | 0.0215 | 31% |
| Sr–O | 2.731 | 1 | 0.0053 | 0.0064 | 0.0093 | 0.0129 | 0.0185 | 0.0243 | 26% |
| Sr–O | 2.743 | 1 | 0.0046 | 0.0059 | 0.0090 | 0.0125 | 0.0180 | 0.0236 | 26% |
| Cd–O | 2.221 | 1 | 0.0031 | 0.0033 | 0.0041 | 0.0052 | 0.0072 | 0.0092 | 62% |
| Cd–O | 2.258 | 1 | 0.0034 | 0.0037 | 0.0049 | 0.0064 | 0.0088 | 0.0114 | 61% |
| Cd–O | 2.263 | 1 | 0.0032 | 0.0035 | 0.0046 | 0.0060 | 0.0084 | 0.0108 | 57% |
| Cd–O | 2.290 | 1 | 0.0037 | 0.0041 | 0.0056 | 0.0074 | 0.0104 | 0.0135 | 54% |
| Cd–O | 2.293 | 1 | 0.0036 | 0.0041 | 0.0055 | 0.0073 | 0.0103 | 0.0133 | 51% |
| Cd–O | 2.302 | 1 | 0.0035 | 0.0040 | 0.0056 | 0.0075 | 0.0105 | 0.0137 | 49% |
| Cd–O | 2.309 | 1 | 0.0035 | 0.0041 | 0.0057 | 0.0077 | 0.0109 | 0.0142 | 45% |
| Cd–O | 2.341 | 1 | 0.0036 | 0.0043 | 0.0061 | 0.0082 | 0.0116 | 0.0152 | 46% |
| Cd–O | 2.347 | 1 | 0.0040 | 0.0048 | 0.0068 | 0.0093 | 0.0132 | 0.0173 | 41% |
| Cd–O | 2.438 | 1 | 0.0045 | 0.0063 | 0.0098 | 0.0138 | 0.0200 | 0.0263 | 31% |
| Cd–O | 2.478 | 1 | 0.0045 | 0.0060 | 0.0093 | 0.0130 | 0.0187 | 0.0246 | 21% |
| Cd–O | 2.492 | 1 | 0.0058 | 0.0087 | 0.0142 | 0.0203 | 0.0297 | 0.0393 | 8% |
| Pb–O | 2.221 | 1 | 0.0025 | 0.0027 | 0.0034 | 0.0044 | 0.0059 | 0.0076 | 77% |
| Pb–O | 2.282 | 1 | 0.0028 | 0.0031 | 0.0040 | 0.0052 | 0.0072 | 0.0092 | 66% |
| Pb–O | 2.284 | 1 | 0.0027 | 0.0031 | 0.0041 | 0.0053 | 0.0074 | 0.0095 | 59% |
| Pb–O | 2.306 | 1 | 0.0032 | 0.0035 | 0.0046 | 0.0060 | 0.0084 | 0.0108 | 63% |
| Pb–O | 2.307 | 1 | 0.0027 | 0.0031 | 0.0042 | 0.0054 | 0.0075 | 0.0097 | 57% |
| Pb–O | 2.316 | 1 | 0.0029 | 0.0033 | 0.0045 | 0.0060 | 0.0084 | 0.0108 | 62% |
| Pb–O | 2.319 | 1 | 0.0033 | 0.0038 | 0.0051 | 0.0068 | 0.0095 | 0.0123 | 59% |
| Pb–O | 2.335 | 1 | 0.0033 | 0.0038 | 0.0050 | 0.0066 | 0.0092 | 0.0120 | 57% |
| Pb–O | 2.369 | 1 | 0.0034 | 0.0042 | 0.0060 | 0.0081 | 0.0115 | 0.0150 | 56% |
| Pb–O | 2.370 | 1 | 0.0032 | 0.0039 | 0.0056 | 0.0075 | 0.0106 | 0.0139 | 50% |
| Pb–O | 2.379 | 1 | 0.0038 | 0.0043 | 0.0059 | 0.0079 | 0.0112 | 0.0146 | 62% |
| Pb–O | 2.391 | 1 | 0.0035 | 0.0043 | 0.0061 | 0.0082 | 0.0116 | 0.0152 | 49% |
| Pb–O | 2.401 | 1 | 0.0039 | 0.0045 | 0.0062 | 0.0084 | 0.0118 | 0.0154 | 58% |
| Pb–O | 2.413 | 1 | 0.0040 | 0.0047 | 0.0066 | 0.0089 | 0.0127 | 0.0165 | 54% |
| Pb–O | 2.455 | 1 | 0.0045 | 0.0057 | 0.0086 | 0.0119 | 0.0172 | 0.0226 | 42% |
| Pb–O | 2.501 | 1 | 0.0046 | 0.0062 | 0.0095 | 0.0132 | 0.0191 | 0.0252 | 31% |
| Pb–O | 2.513 | 1 | 0.0052 | 0.0070 | 0.0109 | 0.0153 | 0.0222 | 0.0293 | 35% |
| Pb–O | 2.569 | 1 | 0.0046 | 0.0064 | 0.0101 | 0.0141 | 0.0205 | 0.0270 | 27% |
| Pb–O | 2.602 | 1 | 0.0052 | 0.0073 | 0.0117 | 0.0166 | 0.0242 | 0.0320 | 25% |
| Pb–O | 2.608 | 1 | 0.0048 | 0.0073 | 0.0119 | 0.0169 | 0.0246 | 0.0325 | 14% |
| Pb–O | 2.661 | 1 | 0.0057 | 0.0079 | 0.0126 | 0.0178 | 0.0260 | 0.0343 | 19% |
| Pb–O | 2.705 | 1 | 0.0052 | 0.0072 | 0.0115 | 0.0162 | 0.0236 | 0.0311 | 19% |
| Pb–O | 2.707 | 1 | 0.0054 | 0.0080 | 0.0130 | 0.0185 | 0.0270 | 0.0357 | 10% |
| Pb–O | 2.736 | 1 | 0.0053 | 0.0076 | 0.0122 | 0.0174 | 0.0253 | 0.0334 | 17% |
| Pb–O | 2.749 | 1 | 0.0052 | 0.0069 | 0.0107 | 0.0151 | 0.0219 | 0.0288 | 24% |
| Pb–O | 2.754 | 1 | 0.0056 | 0.0076 | 0.0120 | 0.0170 | 0.0248 | 0.0327 | 19% |
| Pb–O | 2.806 | 1 | 0.0057 | 0.0086 | 0.0141 | 0.0201 | 0.0294 | 0.0389 | 8% |
| Pb–O | 2.816 | 1 | 0.0054 | 0.0074 | 0.0117 | 0.0165 | 0.0240 | 0.0316 | 18% |
| Pb–O | 2.817 | 1 | 0.0041 | 0.0058 | 0.0091 | 0.0128 | 0.0185 | 0.0244 | 27% |
| Pb–O | 2.821 | 1 | 0.0058 | 0.0087 | 0.0143 | 0.0205 | 0.0300 | 0.0396 | 13% |
| Pb–O | 2.827 | 1 | 0.0051 | 0.0066 | 0.0102 | 0.0143 | 0.0207 | 0.0273 | 34% |
| Pb–O | 2.827 | 1 | 0.0047 | 0.0072 | 0.0118 | 0.0167 | 0.0245 | 0.0323 | 15% |
| Pb–O | 2.848 | 1 | 0.0055 | 0.0079 | 0.0127 | 0.0180 | 0.0263 | 0.0347 | 7% |
| Pb–O | 2.865 | 1 | 0.0058 | 0.0079 | 0.0126 | 0.0179 | 0.0262 | 0.0346 | 15% |

Where a shell is narrow, a measurement sees its thermal σ² and the static variance of its lengths added together. By kind, and split at any gap of over 0.2 Å, these are:

| Pair | Contacts in the primitive cell | Mean length (Å) | Static variance (Å²) | Thermal σ² at 20 K (Å²) | At 300 K | Range of lengths (Å) | Range of σ² at 300 K |
| --- | --- | --- | --- | --- | --- | --- | --- |
| Si–O | 48 | 1.632 | 0.0008 | 0.0019 | 0.0020 | 1.589 to 1.684 | 0.0017 to 0.0023 |
| Sr–O | 30 | 2.594 | 0.0070 | 0.0043 | 0.0095 | 2.407 to 2.743 | 0.0056 to 0.0129 |
| Cd–O | 12 | 2.336 | 0.0071 | 0.0039 | 0.0093 | 2.221 to 2.492 | 0.0052 to 0.0203 |
| Pb–O | 34 | 2.555 | 0.0442 | 0.0044 | 0.0124 | 2.221 to 2.865 | 0.0044 to 0.0205 |

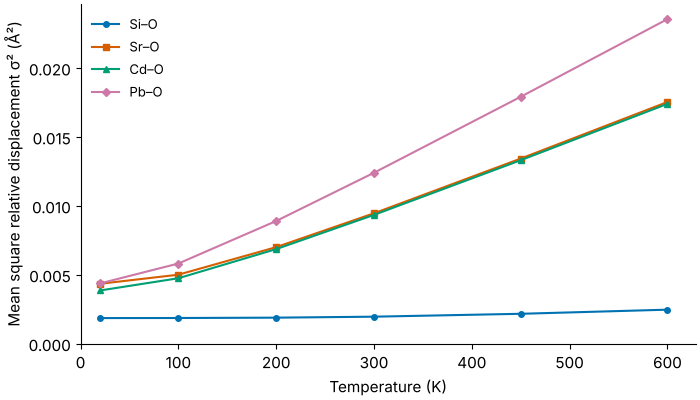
The mean σ² of each kind of near contact in F3. A stiff bond has a small value that rises slowly.

#### Pair distribution

Every pair within 13.5 Å adds a Gaussian of variance σ² at its distance. With ρᵢⱼ(r) the pairs of two elements per Å and per atom, each counted from both of its atoms, ρ the atoms per Å³ and w an element's weight, G(r) = Σ wᵢ·wⱼ·ρᵢⱼ(r)/(⟨w⟩²·r) − 4πr·ρ. Here ρ = 1/13.694. For X-rays w is taken as the atomic number, and for neutrons it is the natural element's scattering length in pymatgen's table. At 300 K, in 1/Å²:

| r (Å) | X-rays | neutrons |
| --- | --- | --- |
| 1.20 | −1.10 | −1.10 |
| 1.30 | −1.19 | −1.19 |
| 1.40 | −1.28 | −1.28 |
| 1.50 | −1.30 | −1.20 |
| 1.60 | 0.36 | 3.05 |
| 1.70 | −0.68 | 0.62 |
| 1.80 | −1.64 | −1.62 |
| 1.90 | −1.74 | −1.74 |
| 2.00 | −1.83 | −1.83 |
| 2.10 | −1.80 | −1.81 |
| 2.20 | −1.04 | −1.12 |
| 2.30 | −0.06 | −0.18 |
| 2.40 | −0.24 | −0.14 |
| 2.50 | −0.41 | 0.61 |
| 2.60 | −0.13 | 3.05 |
| 2.70 | −0.44 | 2.75 |
| 2.80 | −1.18 | 0.09 |
| 2.90 | −1.43 | −0.89 |
| 3.00 | −1.62 | −0.90 |
| 3.10 | −1.39 | −0.55 |
| 3.20 | −1.08 | −0.10 |
| 3.30 | −0.45 | 0.27 |
| 3.40 | 0.19 | 0.43 |
| 3.50 | 0.70 | 0.39 |
| 3.60 | 2.10 | 0.37 |
| 3.70 | 2.99 | 0.08 |
| 3.80 | 3.61 | −0.12 |
| 3.90 | 3.87 | −0.07 |
| 4.00 | 2.49 | −0.13 |
| 4.10 | 0.75 | −0.13 |
| 4.20 | −0.42 | −0.30 |
| 4.30 | −0.55 | −0.21 |
| 4.40 | 0.22 | 0.23 |
| 4.50 | 1.07 | 0.86 |
| 4.60 | 1.22 | 1.10 |
| 4.70 | 0.60 | 0.76 |
| 4.80 | −0.50 | 0.02 |
| 4.90 | −1.46 | −0.49 |
| 5.00 | −2.23 | −0.78 |
| 5.10 | −2.80 | −1.09 |
| 5.20 | −2.86 | −1.14 |
| 5.30 | −2.36 | −0.90 |
| 5.40 | −1.62 | −0.46 |
| 5.50 | −0.98 | 0.06 |
| 5.60 | −0.29 | 0.61 |
| 5.70 | 0.19 | 0.97 |
| 5.80 | 0.27 | 0.81 |
| 5.90 | 0.26 | 0.35 |
| 6.00 | 0.09 | −0.03 |
| 6.10 | −0.15 | −0.21 |
| 6.20 | −0.13 | −0.31 |
| 6.30 | −0.03 | −0.46 |
| 6.40 | −0.48 | −0.68 |
| 6.50 | −1.09 | −0.74 |
| 6.60 | −0.97 | −0.56 |
| 6.70 | 0.28 | −0.10 |
| 6.80 | 2.09 | 0.53 |
| 6.90 | 2.99 | 0.82 |
| 7.00 | 2.99 | 0.88 |
| 7.10 | 3.03 | 1.04 |
| 7.20 | 2.72 | 1.01 |
| 7.30 | 1.60 | 0.61 |
| 7.40 | 0.34 | 0.11 |
| 7.50 | −0.51 | −0.13 |
| 7.60 | −0.84 | −0.08 |
| 7.70 | −0.66 | 0.09 |
| 7.80 | −0.61 | 0.13 |
| 7.90 | −1.21 | −0.06 |
| 8.00 | −1.72 | −0.31 |

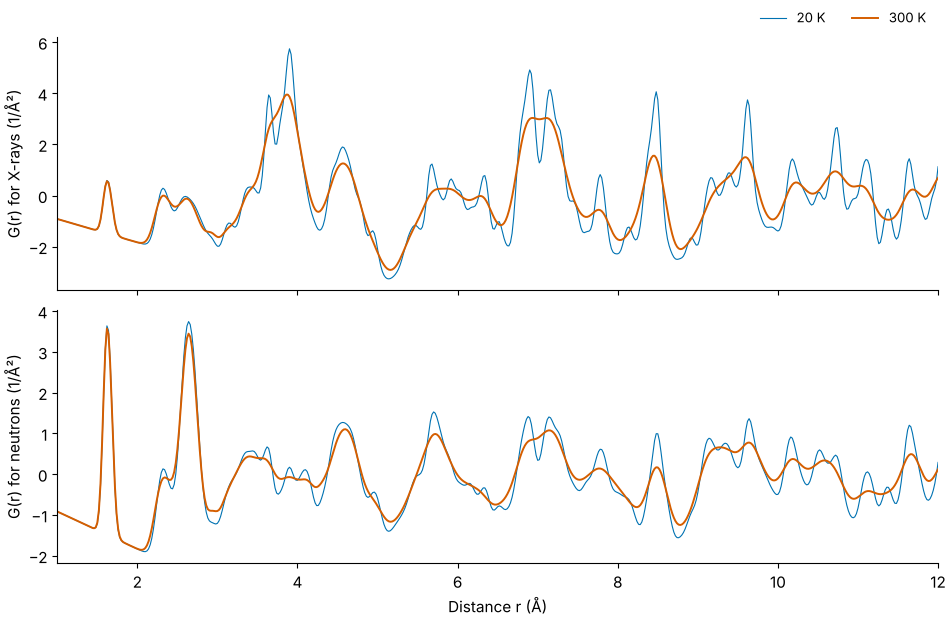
The reduced pair distribution function of F3 at 20 and 300 K, weighted for X-rays and for neutrons. The peaks' widths come from harmonic vibration alone, with no instrument's blur.

#### Kinetic energies and isotopes

An atom's kinetic energy K is half of its share of every mode's energy, and its mean force constant is its mass times its mean square angular frequency. K exceeds the classical 3kT/2 by an amount that, when hot, goes as the force constant over the mass, so among one element's sites the stiffest draws the heavy isotopes most. Modes too soft to count elsewhere are given their classical energy here. For a nominal isotope one unit heavier than the element's mean mass m, whether or not it has one, ln β = (K/kT − 3/2)/(m + 1), to first order in the mass. For the first site below at 300 K that is (55.367/25.852 − 1.5)/(16.00 + 1) = 37.75×10⁻³. Between two phases at equilibrium the difference of their 1000 ln β is the vibrational part of the fractionation, per thousand. In the heaviest elements the nucleus's size matters more.

| Element | Atoms | Nearest neighbour (Å) | K at 20 K (meV) | K at 300 K | K at 600 K | Force constant (N/m) | 1000 ln β at 300 K | At 600 K |
| --- | --- | --- | --- | --- | --- | --- | --- | --- |
| O | 1 | 1.614 | 40.869 | 55.367 | 87.030 | 255 | 37.75 | 10.78 |
| O | 1 | 1.672 | 49.755 | 61.259 | 90.423 | 345 | 51.16 | 14.64 |
| O | 1 | 1.615 | 43.458 | 56.684 | 87.729 | 273 | 40.75 | 11.57 |
| O | 1 | 1.651 | 50.241 | 62.095 | 91.063 | 365 | 53.06 | 15.37 |
| O | 1 | 1.589 | 45.523 | 58.282 | 88.835 | 305 | 44.38 | 12.83 |
| O | 1 | 1.615 | 41.100 | 55.645 | 87.164 | 258 | 38.38 | 10.93 |
| O | 1 | 1.607 | 43.388 | 57.026 | 88.015 | 282 | 41.52 | 11.90 |
| O | 1 | 1.617 | 41.740 | 55.744 | 87.228 | 260 | 38.61 | 11.00 |
| O | 1 | 1.603 | 43.706 | 57.052 | 88.053 | 283 | 41.58 | 11.94 |
| O | 1 | 1.599 | 43.043 | 57.125 | 88.141 | 286 | 41.75 | 12.04 |
| O | 1 | 1.643 | 49.577 | 62.056 | 91.129 | 368 | 52.97 | 15.44 |
| O | 1 | 1.660 | 49.727 | 61.282 | 90.466 | 347 | 51.21 | 14.69 |
| O | 1 | 1.602 | 41.823 | 56.017 | 87.436 | 266 | 39.23 | 11.24 |
| O | 1 | 1.658 | 50.736 | 62.132 | 91.032 | 363 | 53.14 | 15.33 |
| O | 1 | 1.604 | 43.035 | 56.594 | 87.764 | 275 | 40.54 | 11.61 |
| O | 1 | 1.619 | 41.681 | 55.926 | 87.327 | 262 | 39.02 | 11.12 |
| O | 1 | 1.652 | 50.721 | 62.251 | 91.133 | 367 | 53.41 | 15.45 |
| O | 1 | 1.599 | 43.948 | 57.264 | 88.205 | 288 | 42.07 | 12.12 |
| O | 1 | 1.593 | 43.215 | 57.075 | 88.143 | 287 | 41.64 | 12.05 |
| O | 1 | 1.608 | 43.038 | 56.776 | 87.854 | 277 | 40.96 | 11.72 |
| O | 1 | 1.601 | 41.399 | 56.259 | 87.682 | 274 | 39.78 | 11.52 |
| O | 1 | 1.652 | 50.707 | 62.423 | 91.268 | 371 | 53.81 | 15.60 |
| O | 1 | 1.603 | 44.327 | 57.296 | 88.165 | 286 | 42.14 | 12.07 |
| O | 1 | 1.665 | 49.653 | 61.273 | 90.446 | 346 | 51.19 | 14.67 |
| O | 1 | 1.608 | 43.831 | 57.243 | 88.130 | 284 | 42.02 | 12.03 |
| O | 1 | 1.614 | 43.609 | 56.658 | 87.737 | 273 | 40.69 | 11.58 |
| O | 1 | 1.616 | 42.475 | 56.091 | 87.423 | 265 | 39.40 | 11.23 |
| O | 1 | 1.600 | 42.433 | 56.471 | 87.746 | 275 | 40.26 | 11.59 |
| O | 1 | 1.647 | 49.039 | 61.732 | 90.898 | 361 | 52.23 | 15.18 |
| O | 1 | 1.652 | 49.922 | 61.611 | 90.717 | 355 | 51.96 | 14.97 |
| O | 1 | 1.591 | 44.043 | 57.520 | 88.393 | 293 | 42.65 | 12.33 |
| O | 1 | 1.654 | 49.816 | 61.755 | 90.852 | 359 | 52.29 | 15.13 |
| O | 1 | 1.606 | 43.249 | 56.754 | 87.850 | 277 | 40.90 | 11.71 |
| O | 1 | 1.615 | 42.513 | 56.381 | 87.602 | 270 | 40.06 | 11.43 |
| O | 1 | 1.654 | 50.174 | 61.903 | 90.919 | 361 | 52.62 | 15.20 |
| O | 1 | 1.595 | 43.760 | 57.358 | 88.304 | 291 | 42.28 | 12.23 |
| Si | 1 | 1.593 | 54.275 | 65.048 | 92.915 | 732 | 34.94 | 10.21 |
| Si | 1 | 1.603 | 54.492 | 65.115 | 92.951 | 734 | 35.03 | 10.24 |
| Si | 1 | 1.608 | 54.406 | 65.126 | 92.947 | 733 | 35.04 | 10.23 |
| Si | 1 | 1.600 | 55.247 | 65.804 | 93.391 | 755 | 35.94 | 10.53 |
| Si | 1 | 1.599 | 54.810 | 65.424 | 93.161 | 744 | 35.44 | 10.38 |
| Si | 1 | 1.603 | 54.282 | 65.072 | 92.921 | 732 | 34.97 | 10.22 |
| Si | 1 | 1.608 | 54.332 | 65.067 | 92.903 | 731 | 34.96 | 10.21 |
| Si | 1 | 1.589 | 54.598 | 65.231 | 93.051 | 739 | 35.18 | 10.30 |
| Si | 1 | 1.607 | 54.412 | 65.159 | 92.962 | 733 | 35.08 | 10.24 |
| Si | 1 | 1.599 | 55.057 | 65.713 | 93.357 | 754 | 35.82 | 10.51 |
| Si | 1 | 1.591 | 55.153 | 65.731 | 93.396 | 757 | 35.85 | 10.53 |
| Si | 1 | 1.615 | 54.174 | 64.966 | 92.842 | 728 | 34.83 | 10.16 |
| Sr | 1 | 2.554 | 13.363 | 40.526 | 78.445 | 124 | 0.76 | 0.19 |
| Sr | 1 | 2.521 | 12.968 | 40.440 | 78.402 | 118 | 0.73 | 0.18 |
| Sr | 1 | 2.407 | 13.789 | 40.751 | 78.563 | 141 | 0.86 | 0.22 |
| Sr | 1 | 2.544 | 13.346 | 40.512 | 78.438 | 123 | 0.76 | 0.19 |
| Cd | 1 | 2.258 | 11.540 | 40.166 | 78.263 | 127 | 0.47 | 0.12 |
| Cd | 1 | 2.221 | 11.159 | 40.117 | 78.238 | 122 | 0.46 | 0.12 |
| Pb | 1 | 2.307 | 8.057 | 39.506 | 77.928 | 123 | 0.14 | 0.03 |
| Pb | 1 | 2.370 | 7.367 | 39.402 | 77.875 | 106 | 0.12 | 0.03 |
| Pb | 1 | 2.221 | 8.162 | 39.571 | 77.962 | 135 | 0.15 | 0.04 |
| Pb | 1 | 2.284 | 8.501 | 39.609 | 77.981 | 141 | 0.15 | 0.04 |
| Pb | 1 | 2.335 | 7.729 | 39.442 | 77.895 | 112 | 0.12 | 0.03 |
| Pb | 1 | 2.282 | 7.755 | 39.502 | 77.926 | 123 | 0.13 | 0.03 |

### Limits

As a test, six supercells were drawn from the harmonic phonons' own distribution of displacements, with zero-point motion. This is the rms force that the harmonic constants miss in them, as a share of the whole, at the first of 100, 300 and 600 K where it passes 40%. The test's supercell is smaller than the phonons', and has harmonic constants of its own. A large share need not shift an element's mean frequency much.

| T (K) | All atoms of F3 | O | Si | Sr | Cd | Pb |
| --- | --- | --- | --- | --- | --- | --- |
| 600 | 26% | 28% | 21% | 34% | 47% | 39% |

The motion is harmonic, so the peaks are symmetric. These values have no error bar of their own. For Cd in F3 47% of the rms force isn't harmonic at 600 K, so that element's motion is rough from there. No separate long-range electric term is added to the phonons, so the splitting of longitudinal from transverse optical modes is missing at Γ and rough near it. Neutrons are strongly absorbed by natural Cd, and that absorption is left out.

## Optical properties of Sr2CdSi6Pb3O18 in polymorph F3

Values are for ordering F3-1 (P1) alone. It stands for 97% of this polymorph's weight at 300 K, which includes any orderings that have no DFT of their own.

#### Set-up

The cell has 60 atoms, and these vectors in Å, which fix the axes x, y and z and all fractional coordinates: a₁ = (8.4906, -0.0079, 0.0022); a₂ = (1.7311, 9.4719, 0.0000); a₃ = (0.0038, 3.2886, 10.2405). The ground state is that of r²SCAN+rVV10 in VASP, at 600 eV on a 2×2×2 mesh, with 424 valence electrons.

```
       N       E                     dE             d eps       ncg     rms          rms(c)
DAV:   1    -0.925131882998E+03   -0.92513E+03   -0.11832E+01  6096   0.173E+01    0.194E+01
DAV:   2    -0.925107864945E+03    0.24018E-01   -0.75412E-01  7408   0.397E+00    0.122E+01
DAV:   3    -0.925103583927E+03    0.42810E-02   -0.41254E-01  7232   0.241E+00    0.239E+00
DAV:   4    -0.925081061213E+03    0.22523E-01   -0.12237E-01  7680   0.161E+00    0.115E+00
DAV:   5    -0.925081587169E+03   -0.52596E-03   -0.10017E-02  7320   0.383E-01    0.183E-01
DAV:   6    -0.925081471541E+03    0.11563E-03   -0.79011E-04  7744   0.144E-01    0.132E-01
DAV:   7    -0.925081495634E+03   -0.24093E-04   -0.37669E-04  7200   0.854E-02    0.754E-02
DAV:   8    -0.925081478781E+03    0.16853E-04   -0.55278E-05  3840   0.551E-02
   1 F= -.92508148E+03 E0= -.92508148E+03  d E =-.692517E-79
```

Its density was then held while many empty bands were found on other meshes. ε₂ is the sum of the squared dipoles of all the vertical transitions at each energy, integrated by tetrahedra, and ε₁ follows from it by the Kramers–Kronig relation. This treats electrons and holes as independent, so it has no excitons, no local fields and no transitions that need a phonon. These are the optical run's main settings.

```
ENCUT = 600
NBANDS = 446
ISMEAR = -5
SIGMA = 0.03
METAGGA = R2SCAN
LUSE_VDW = True
BPARAM = 11.95
CPARAM = 0.0093
ICHARG = 11
LOPTICS = True
OMEGAMAX = 120
NEDOS = 12001
CSHIFT = 1e-06
```

#### Convergence

On the 2×2×2 mesh VASP's real part begins with the static tensor:

```
  frequency dependent      REAL DIELECTRIC FUNCTION (independent particle, no local field effects) density-density
     E(ev)        X           Y           Z          XY          YZ          ZX
    0.000000    3.427324    3.349974    3.355606   -0.003795   -0.000638    0.003014
```

On the 3×3×2 mesh VASP's real part begins with the static tensor:

```
  frequency dependent      REAL DIELECTRIC FUNCTION (independent particle, no local field effects) density-density
     E(ev)        X           Y           Z          XY          YZ          ZX
    0.000000    3.425930    3.352756    3.358073   -0.003660   -0.000650    0.003163
```

| Mesh | Distinct points | Bands | Complete to (eV) | Least direct gap (eV) | ε₁(0) along x | Along y | Along z | Mean |
| --- | --- | --- | --- | --- | --- | --- | --- | --- |
| 2×2×2 | 8 | 448 | 23.97 | 4.176 | 3.427 | 3.350 | 3.356 | 3.378 |
| 3×3×2 | 10 | 448 | 23.9 | 4.174 | 3.426 | 3.353 | 3.358 | 3.379 |

A run is complete up to its top band's lowest level, measured from the valence top. VASP rounds the number of bands up to suit its processors, so two meshes can have unlike numbers. The finer mesh is the one used from here on. As a check, the static limit was also summed directly from the dipoles at the mesh's points, as ε = 1 + (8π e²/V) Σ w r²/ΔE, where r² is the squared dipole as a mean over x, y and z, with e² = 14.400 eV Å, V = 823.73 Å³ and w each point's weight with its spins. That gives 3.376, against 3.379 from VASP. Up to 21 eV, where both runs are complete, this sum is 3.196 on the coarser mesh and 3.194 on the finer. The table shows how this sum and the oscillator strengths build up with the transitions' energy.

| Up to (eV) | ε₁(0) so far | Electrons' worth of strength |
| --- | --- | --- |
| 5 | 1.064 | 0.85 |
| 6 | 1.307 | 5.28 |
| 7 | 1.606 | 12.92 |
| 8 | 1.879 | 21.96 |
| 9 | 2.059 | 29.73 |
| 10 | 2.228 | 38.83 |
| 11 | 2.387 | 49.34 |
| 12 | 2.539 | 61.30 |
| 14 | 2.779 | 85.37 |
| 16 | 2.944 | 107.41 |
| 18 | 3.069 | 128.87 |
| 20 | 3.158 | 148.01 |
| 22 | 3.226 | 165.84 |
| 24 | 3.288 | 185.38 |
| 26 | 3.328 | 200.14 |
| 28 | 3.344 | 206.94 |
| 30 | 3.352 | 210.85 |
| all | 3.376 | 228.26 |

A complete set of bands would give about the cell's 424 electrons, so 196 are missing, all in transitions above 23.9 eV. One electron's strength at the energy ΔE adds (4π e² ħ²/mV)/ΔE² = 1.67 eV²/ΔE² to the static permittivity. So the permittivity here is too low, by at most 196 × 1.67/23.9² = 0.57, and by less as far as those transitions lie higher.

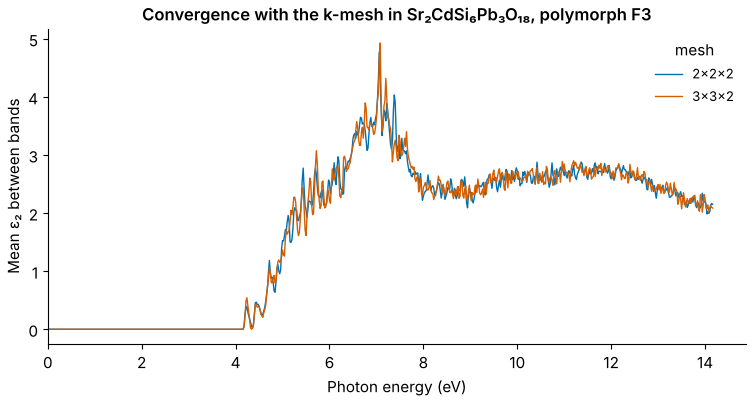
The mean ε₂ of transitions between bands on each k-mesh, as calculated, with no shift and no further smoothing.

#### The gap

The band edges were sought on the finer mesh and in a further run at the held density, at Γ and at the band edges' own points. These are VASP's levels in eV round the gap, where the edges and the least direct gap lie.

```
 k-point     2 :       0.0000    0.3333    0.3333
  band No.  band energies     occupation
    211       2.8758      2.00000
    212       3.0733      2.00000
    213       7.2860      0.00000
    214       7.5337      0.00000
 k-point     1 :       0.3333    0.3333    0.5000
  band No.  band energies     occupation
    211       2.8368      2.00000
    212       3.0640      2.00000
    213       7.2382      0.00000
    214       7.4224      0.00000
```

So r²SCAN+rVV10 has the valence top at (0, 0.333, 0.333) and the conduction bottom at (0.333, 0.333, 0.5), and its gap is 7.2382 − 3.0733 = 4.165 eV. The least direct gap is 4.174 eV, at (0.333, 0.333, 0.5).

A semilocal functional tends to make gaps too narrow, so the levels were calculated again in the hybrid HSE06. A gap needs fewer k-points than a spectrum does. It was run at 500 eV on a 2×2×2 mesh, with the band edges' own points added at no weight where the mesh lacks them. r²SCAN was run first with the same settings and no rVV10, to give the starting orbitals and a gap to compare with.

```
 k-point     7 :       0.0000    0.5000    0.5000
  band No.  band energies     occupation
    211       2.8910      2.00000
    212       3.0896      2.00000
    213       7.3846      0.00000
    214       7.5359      0.00000
 k-point     8 :       0.5000    0.5000    0.5000
  band No.  band energies     occupation
    211       2.8480      2.00000
    212       3.0754      2.00000
    213       7.3053      0.00000
    214       7.4662      0.00000
```

Its gap is 7.3053 − 3.0896 = 4.216 eV, and its least direct gap among these few points 4.230 eV. The hybrid then took these settings and cycles.

```
ENCUT = 500
NBANDS = 232
GGA = PE
LHFCALC = True
HFSCREEN = 0.20787
PRECFOCK = Fast
```

```
       N       E                     dE             d eps       ncg     rms          rms(c)
DAV:   1    -0.536882326531E+03   -0.53688E+03   -0.18071E+01  7336   0.347E+01    0.833E+00
DAV:   2    -0.536783760817E+03    0.98566E-01   -0.90667E-01  8008   0.633E+00    0.961E+00
DAV:   3    -0.536639404619E+03    0.14436E+00   -0.20870E-01  7712   0.426E+00    0.836E+00
DAV:   4    -0.536589683897E+03    0.49721E-01   -0.92823E-02  8048   0.249E+00    0.683E+00
DAV:   5    -0.536571813287E+03    0.17871E-01   -0.25999E-02  4744   0.137E+00    0.522E+00
DAV:   6    -0.536564855216E+03    0.69581E-02   -0.11329E-02  4624   0.779E-01    0.407E+00
DAV:   7    -0.536562275776E+03    0.25794E-02   -0.55922E-03  4328   0.485E-01    0.313E+00
DAV:   8    -0.536561210180E+03    0.10656E-02   -0.17916E-03  3160   0.303E-01    0.239E+00
DAV:   9    -0.536560777878E+03    0.43230E-03   -0.11844E-03  2640   0.239E-01
   1 F= -.53656078E+03 E0= -.53656078E+03  d E =-.288927E-28
```

These are its levels at every point that was run.

```
 k-point     1 :       0.0000    0.0000    0.0000
  band No.  band energies     occupation
    211       2.3060      2.00000
    212       2.5350      2.00000
    213       7.5365      0.00000
    214       7.9341      0.00000
 k-point     2 :       0.5000    0.0000    0.0000
  band No.  band energies     occupation
    211       2.2342      2.00000
    212       2.5078      2.00000
    213       7.6912      0.00000
    214       7.7898      0.00000
 k-point     3 :       0.0000    0.5000    0.0000
  band No.  band energies     occupation
    211       2.2887      2.00000
    212       2.5281      2.00000
    213       7.5952      0.00000
    214       7.8812      0.00000
 k-point     4 :       0.5000    0.5000    0.0000
  band No.  band energies     occupation
    211       2.2486      2.00000
    212       2.5056      2.00000
    213       7.6954      0.00000
    214       7.8777      0.00000
 k-point     5 :       0.0000    0.0000    0.5000
  band No.  band energies     occupation
    211       2.3219      2.00000
    212       2.5318      2.00000
    213       7.5932      0.00000
    214       7.7841      0.00000
 k-point     6 :       0.5000    0.0000    0.5000
  band No.  band energies     occupation
    211       2.2430      2.00000
    212       2.4925      2.00000
    213       7.5286      0.00000
    214       7.7745      0.00000
 k-point     7 :       0.0000    0.5000    0.5000
  band No.  band energies     occupation
    211       2.2920      2.00000
    212       2.5404      2.00000
    213       7.6118      0.00000
    214       7.7660      0.00000
 k-point     8 :       0.5000    0.5000    0.5000
  band No.  band energies     occupation
    211       2.2615      2.00000
    212       2.5077      2.00000
    213       7.5258      0.00000
    214       7.6855      0.00000
 k-point     9 :       0.0000    0.3333    0.3333
  band No.  band energies     occupation
    211       2.2964      2.00000
    212       2.5402      2.00000
    213       7.5776      0.00000
    214       7.8370      0.00000
 k-point    10 :       0.3333    0.3333    0.3333
  band No.  band energies     occupation
    211       2.2663      2.00000
    212       2.5212      2.00000
    213       7.5384      0.00000
    214       7.7583      0.00000
```

The valence top lies at (0, 0.5, 0.5) and the conduction bottom at (0.5, 0.5, 0.5), so the gap is 7.5258 − 2.5404 = 4.985 eV. Among these points the least direct gap is 5.002 eV, at Γ. At the same settings the hybrid thus changes the gap by +0.770 eV. Those settings, with no rVV10, a lower cutoff and fewer points, take the gap from r²SCAN+rVV10's 4.165 to 4.216 eV, which no error bar here covers. Against the gap of the spectrum's own bands, HSE06's lies 4.9854 − 4.1649 = 0.8205 eV higher. Moving all their empty levels up by that puts their least direct gap at 4.174 + 0.821 = 4.99 eV.

For an error bar both were run again on a 1×1×1 mesh. First r²SCAN, then HSE06:

```
 k-point     2 :       0.0000    0.3333    0.3333
  band No.  band energies     occupation
    211       2.8859      2.00000
    212       3.0889      2.00000
    213       7.3561      0.00000
    214       7.6043      0.00000
 k-point     1 :       0.0000    0.0000    0.0000
  band No.  band energies     occupation
    211       2.8831      2.00000
    212       3.0843      2.00000
    213       7.3202      0.00000
    214       7.7184      0.00000
```

```
 k-point     3 :       0.3333    0.3333    0.3333
  band No.  band energies     occupation
    211       2.2706      2.00000
    212       2.5292      2.00000
    213       7.5347      0.00000
    214       7.7548      0.00000
```

Here the gaps are 7.3202 − 3.0889 = 4.231 eV and 7.5347 − 2.5292 = 5.005 eV, so the hybrid's change is +0.774 eV. HSE06's gaps on the two meshes differ by |4.9854 − 5.0055| = 0.0201 eV.

Heavy atoms' orbitals make up part of the band edges, so r²SCAN was also run with spinors and spin–orbit coupling, self-consistently on a 2×2×1 mesh with the band edges' own points added. These are the edges without the coupling, and then with it, where each level holds one electron.

```
 k-point     5 :       0.0000    0.3333    0.3333
  band No.  band energies     occupation
    211       2.8914      2.00000
    212       3.0889      2.00000
    213       7.3553      0.00000
    214       7.6018      0.00000
 k-point     1 :       0.0000    0.0000    0.0000
  band No.  band energies     occupation
    211       2.8893      2.00000
    212       3.0838      2.00000
    213       7.3192      0.00000
    214       7.7176      0.00000
```

```
 k-point     5 :       0.0000    0.3333    0.3333
  band No.  band energies     occupation
    421       2.8815      1.00000
    422       2.8827      1.00000
    423       3.0823      1.00000
    424       3.0843      1.00000
    425       7.0249      0.00000
    426       7.1021      0.00000
    427       7.2133      0.00000
    428       7.3252      0.00000
 k-point     6 :       0.3333    0.3333    0.3333
  band No.  band energies     occupation
    421       2.8357      1.00000
    422       2.8445      1.00000
    423       3.0726      1.00000
    424       3.0776      1.00000
    425       7.0192      0.00000
    426       7.0447      0.00000
    427       7.1601      0.00000
    428       7.2265      0.00000
```

The gap goes from 7.3192 − 3.0889 = 4.230 eV to 7.0192 − 3.0843 = 3.935 eV, a change of -0.295 eV. Added to HSE06's gap, that gives 4.69 eV. The spectrum below leaves the coupling out.

#### Which transitions are allowed

A transition's oscillator strength along an axis is f = ΔE |r|² / (ħ²/2m), with r the dipole between its two states, read from VASP's file WAVEDER. It is added up over degenerate levels, for one spin. ħ²/2m is 3.810 eV Å². Here and below, physical constants are CODATA's. V1 is the highest filled band and C1 the lowest empty one. Here a transition counts as allowed if f reaches 0.05 along some axis, as forbidden if it stays under 0.001, and as weak in between. These are the lowest at the points of the further run, among those from at most the 11 highest filled bands to at most the 7 lowest empty ones, with r²SCAN+rVV10's own energies.

At (0.333, 0.333, 0.5):

| ΔE (eV) | From | To | r² along x, y, z (Å²) | f along x | f along y | f along z | Kind |
| --- | --- | --- | --- | --- | --- | --- | --- |
| 4.174 | V1 (O p 66% and Pb s 28%) | C1 (Pb p 46%, O p 21% and O s 13%) | 0.0481, 0.0216, 0.0071 | 0.0527 | 0.0237 | 0.0077 | allowed |
| 4.358 | V1 (O p 66% and Pb s 28%) | C2 (Pb p 46%, O p 22% and O s 12%) | 0.0140, 0.0201, 0.0011 | 0.0160 | 0.0230 | 0.0012 | weak |
| 4.401 | V2 (O p 67% and Pb s 26%) | C1 (Pb p 46%, O p 21% and O s 13%) | 0.0121, 0.0285, 0.0070 | 0.0140 | 0.0330 | 0.0081 | weak |
| 4.462 | V3 (O p 69% and Pb s 24%) | C1 (Pb p 46%, O p 21% and O s 13%) | 0.0140, 0.0109, 0.0008 | 0.0164 | 0.0128 | 0.0009 | weak |
| 4.542 | V4 (O p 68% and Pb s 24%) | C1 (Pb p 46%, O p 21% and O s 13%) | 0.0107, 0.0267, 0.0746 | 0.0127 | 0.0318 | 0.0889 | allowed |
| 4.586 | V2 (O p 67% and Pb s 26%) | C2 (Pb p 46%, O p 22% and O s 12%) | 0.0152, 0.0137, 0.0386 | 0.0182 | 0.0165 | 0.0465 | weak |
| 4.646 | V3 (O p 69% and Pb s 24%) | C2 (Pb p 46%, O p 22% and O s 12%) | 0.0035, 0.0172, 0.0002 | 0.0043 | 0.0209 | 0.0002 | weak |
| 4.727 | V4 (O p 68% and Pb s 24%) | C2 (Pb p 46%, O p 22% and O s 12%) | 0.0256, 0.0430, 0.0012 | 0.0318 | 0.0534 | 0.0014 | allowed |
| 4.787 | V5 (O p 73% and Pb s 21%) | C1 (Pb p 46%, O p 21% and O s 13%) | 0.0192, 0.0146, 0.1001 | 0.0241 | 0.0184 | 0.1257 | allowed |
| 4.822 | V1 (O p 66% and Pb s 28%) | C3 (Pb p 42%, O p 22% and O s 15%) | 0.0654, 0.0187, 0.0329 | 0.0827 | 0.0237 | 0.0416 | allowed |
| 4.856 | V6 (O p 83%) | C1 (Pb p 46%, O p 21% and O s 13%) | 0.1431, 0.0079, 0.0081 | 0.1824 | 0.0101 | 0.0104 | allowed |
| 4.909 | V1 (O p 66% and Pb s 28%) | C4 (Pb p 47%, O p 25% and O s 11%) | 0.0386, 0.0318, 0.0655 | 0.0497 | 0.0410 | 0.0844 | allowed |

At (0, 0.333, 0.333):

| ΔE (eV) | From | To | r² along x, y, z (Å²) | f along x | f along y | f along z | Kind |
| --- | --- | --- | --- | --- | --- | --- | --- |
| 4.213 | V1 (O p 64% and Pb s 29%) | C1 (Pb p 48%, O p 22% and O s 12%) | 0.0414, 0.0193, 0.0120 | 0.0457 | 0.0213 | 0.0133 | weak |
| 4.410 | V2 (O p 69% and Pb s 25%) | C1 (Pb p 48%, O p 22% and O s 12%) | 0.0006, 0.0137, 0.0108 | 0.0006 | 0.0158 | 0.0125 | weak |
| 4.460 | V1 (O p 64% and Pb s 29%) | C2 (Pb p 44%, O p 23% and O s 11%) | 0.0168, 0.0037, 0.0018 | 0.0197 | 0.0043 | 0.0021 | weak |
| 4.526 | V3 (O p 67% and Pb s 26%) | C1 (Pb p 48%, O p 22% and O s 12%) | 0.0176, 0.0084, 0.0185 | 0.0209 | 0.0100 | 0.0220 | weak |
| 4.658 | V2 (O p 69% and Pb s 25%) | C2 (Pb p 44%, O p 23% and O s 11%) | 0.0064, 0.0106, 0.0115 | 0.0078 | 0.0130 | 0.0140 | weak |
| 4.668 | V1 (O p 64% and Pb s 29%) | C3 (Pb p 42%, O p 21% and O s 17%) | 0.0650, 0.0265, 0.0215 | 0.0796 | 0.0325 | 0.0263 | allowed |
| 4.727 | V4 (O p 70% and Pb s 22%) | C1 (Pb p 48%, O p 22% and O s 12%) | 0.0080, 0.0440, 0.0661 | 0.0099 | 0.0546 | 0.0820 | allowed |
| 4.774 | V3 (O p 67% and Pb s 26%) | C2 (Pb p 44%, O p 23% and O s 11%) | 0.0136, 0.0138, 0.0165 | 0.0170 | 0.0173 | 0.0206 | weak |
| 4.866 | V2 (O p 69% and Pb s 25%) | C3 (Pb p 42%, O p 21% and O s 17%) | 0.0116, 0.0533, 0.0111 | 0.0149 | 0.0681 | 0.0142 | allowed |
| 4.866 | V5 (O p 83%) | C1 (Pb p 48%, O p 22% and O s 12%) | 0.0293, 0.0003, 0.0148 | 0.0374 | 0.0003 | 0.0190 | weak |
| 4.923 | V6 (O p 80% and Pb s 11%) | C1 (Pb p 48%, O p 22% and O s 12%) | 0.0055, 0.0146, 0.0517 | 0.0071 | 0.0188 | 0.0667 | allowed |
| 4.975 | V4 (O p 70% and Pb s 22%) | C2 (Pb p 44%, O p 23% and O s 11%) | 0.0057, 0.0754, 0.0103 | 0.0075 | 0.0984 | 0.0134 | allowed |

At (0.333, 0.333, 0.333):

| ΔE (eV) | From | To | r² along x, y, z (Å²) | f along x | f along y | f along z | Kind |
| --- | --- | --- | --- | --- | --- | --- | --- |
| 4.183 | V1 (O p 66% and Pb s 28%) | C1 (Pb p 47%, O p 22% and O s 13%) | 0.0486, 0.0211, 0.0135 | 0.0534 | 0.0232 | 0.0148 | allowed |
| 4.400 | V1 (O p 66% and Pb s 28%) | C2 (Pb p 46%, O p 23% and O s 12%) | 0.0150, 0.0171, 0.0028 | 0.0174 | 0.0197 | 0.0032 | weak |
| 4.416 | V2 (O p 67% and Pb s 26%) | C1 (Pb p 47%, O p 22% and O s 13%) | 0.0079, 0.0222, 0.0106 | 0.0091 | 0.0258 | 0.0123 | weak |
| 4.461 | V3 (O p 68% and Pb s 24%) | C1 (Pb p 47%, O p 22% and O s 13%) | 0.0043, 0.0077, 0.0131 | 0.0051 | 0.0090 | 0.0153 | weak |
| 4.573 | V4 (O p 69% and Pb s 24%) | C1 (Pb p 47%, O p 22% and O s 13%) | 0.0097, 0.0271, 0.0606 | 0.0116 | 0.0325 | 0.0728 | allowed |
| 4.634 | V2 (O p 67% and Pb s 26%) | C2 (Pb p 46%, O p 23% and O s 12%) | 0.0099, 0.0090, 0.0161 | 0.0121 | 0.0109 | 0.0196 | weak |
| 4.679 | V3 (O p 68% and Pb s 24%) | C2 (Pb p 46%, O p 23% and O s 12%) | 0.0104, 0.0026, 0.0017 | 0.0128 | 0.0032 | 0.0021 | weak |
| 4.782 | V5 (O p 74% and Pb s 18%) | C1 (Pb p 47%, O p 22% and O s 13%) | 0.0625, 0.0184, 0.1042 | 0.0785 | 0.0231 | 0.1308 | allowed |
| 4.791 | V4 (O p 69% and Pb s 24%) | C2 (Pb p 46%, O p 23% and O s 12%) | 0.0423, 0.0734, 0.0146 | 0.0532 | 0.0924 | 0.0183 | allowed |
| 4.792 | V1 (O p 66% and Pb s 28%) | C3 (Pb p 40%, O p 25% and O s 13%) | 0.0202, 0.0282, 0.0667 | 0.0254 | 0.0355 | 0.0839 | allowed |
| 4.851 | V6 (O p 83%) | C1 (Pb p 47%, O p 22% and O s 13%) | 0.0739, 0.0007, 0.0038 | 0.0941 | 0.0009 | 0.0049 | allowed |
| 4.902 | V1 (O p 66% and Pb s 28%) | C4 (Pb p 46%, O p 21% and O s 15%) | 0.1023, 0.0245, 0.0188 | 0.1316 | 0.0315 | 0.0242 | allowed |

At Γ:

| ΔE (eV) | From | To | r² along x, y, z (Å²) | f along x | f along y | f along z | Kind |
| --- | --- | --- | --- | --- | --- | --- | --- |
| 4.181 | V1 (O p 64% and Pb s 29%) | C1 (Pb p 50%, O p 24% and O s 11%) | 0.0478, 0.0276, 0.0168 | 0.0524 | 0.0303 | 0.0184 | allowed |
| 4.376 | V2 (O p 68% and Pb s 27%) | C1 (Pb p 50%, O p 24% and O s 11%) | 0.0031, 0.0393, 0.0047 | 0.0036 | 0.0452 | 0.0054 | weak |
| 4.461 | V3 (O p 67% and Pb s 26%) | C1 (Pb p 50%, O p 24% and O s 11%) | 0.0134, 0.0005, 0.0176 | 0.0157 | 0.0006 | 0.0207 | weak |
| 4.582 | V1 (O p 64% and Pb s 29%) | C2 (Pb p 47%, O p 23% and O s 12%) | 0.0424, 0.0134, 0.0575 | 0.0510 | 0.0162 | 0.0691 | allowed |
| 4.728 | V1 (O p 64% and Pb s 29%) | C3 (Pb p 52%, O p 24% and O s 10%) | 0.0144, 0.0418, 0.0032 | 0.0179 | 0.0519 | 0.0040 | allowed |
| 4.745 | V4 (O p 84% and Cd d 11%) | C1 (Pb p 50%, O p 24% and O s 11%) | 0.0459, 0.0039, 0.0141 | 0.0572 | 0.0048 | 0.0176 | allowed |
| 4.765 | V5 (O p 70% and Pb s 22%) | C1 (Pb p 50%, O p 24% and O s 11%) | 0.0123, 0.0097, 0.0607 | 0.0154 | 0.0121 | 0.0759 | allowed |
| 4.776 | V2 (O p 68% and Pb s 27%) | C2 (Pb p 47%, O p 23% and O s 12%) | 0.0056, 0.0978, 0.0013 | 0.0070 | 0.1226 | 0.0017 | allowed |
| 4.861 | V3 (O p 67% and Pb s 26%) | C2 (Pb p 47%, O p 23% and O s 12%) | 0.0171, 0.0003, 0.2616 | 0.0218 | 0.0004 | 0.3338 | allowed |
| 4.864 | V6 (O p 86%) | C1 (Pb p 50%, O p 24% and O s 11%) | 0.0093, 0.0076, 0.0077 | 0.0119 | 0.0097 | 0.0098 | weak |
| 4.898 | V1 (O p 64% and Pb s 29%) | C4 (Pb p 26%, Cd s 24%, O p 21% and O s 15%) | 0.0027, 0.0088, 0.0008 | 0.0035 | 0.0113 | 0.0011 | weak |
| 4.923 | V2 (O p 68% and Pb s 27%) | C3 (Pb p 52%, O p 24% and O s 10%) | 0.0286, 0.0018, 0.0124 | 0.0369 | 0.0023 | 0.0160 | weak |

The lowest transition, at (0.333, 0.333, 0.5), goes from O p 66% and Pb s 28% to Pb p 46%, O p 21% and O s 13%. It is allowed, with f = 0.053 along x.

#### The spectrum

These are rows of VASP's imaginary part, every 0.1 eV and then every 0.5, on the 3×3×2 mesh, from just under the gap, before any shift.

```
  frequency dependent IMAGINARY DIELECTRIC FUNCTION (independent particle, no local field effects) density-density
     E(ev)      X         Y         Z        XY        YZ        ZX
    3.900000    0.000000    0.000000    0.000000    0.000000    0.000000    0.000000
    4.000000    0.000000    0.000000    0.000000    0.000000    0.000000    0.000000
    4.100000    0.000000    0.000000    0.000000    0.000000    0.000000    0.000000
    4.200000    0.309259    0.186390    0.105548    0.211383   -0.105732   -0.139422
    4.300000    0.203844    0.109325    0.119855    0.111325   -0.066318   -0.089620
    4.400000    0.211196    0.351999    0.208841    0.071214    0.007949    0.017916
    4.500000    0.444868    0.317126    0.466688    0.104168    0.058697    0.106724
    4.600000    0.219761    0.276606    0.363946    0.001633   -0.166924    0.089772
    4.700000    0.814638    0.888058    0.942546    0.200550   -0.190618    0.192061
    4.800000    0.633812    0.474578    1.481544    0.040014   -0.008653   -0.103232
    4.900000    1.489287    0.882244    1.154677    0.029093   -0.263466   -0.262115
    5.000000    1.408983    1.045429    1.651079   -0.233902   -0.263413   -0.015162
    5.100000    1.167283    1.678006    2.057142   -0.312966   -0.419828    0.167386
    5.200000    1.432385    1.797217    2.598020   -0.264301   -0.209872    0.303063
    5.300000    1.242338    1.839863    2.697275   -0.349165   -0.776461    0.192179
    5.400000    2.238196    1.896469    2.527148   -0.300954   -0.599058   -0.086244
    5.500000    1.830453    1.154835    1.819334   -0.286924   -0.295647    0.091750
    5.600000    3.127002    2.222209    2.443752   -0.437266   -0.197985   -0.043147
    5.700000    2.941672    2.978170    2.451055   -0.622350    0.361220   -0.677559
    5.800000    2.365406    1.881116    1.993644    0.108505    0.066499   -0.074211
    5.900000    2.183580    1.946206    2.098884   -0.052750    0.026792   -0.152215
    6.000000    2.310147    2.255140    2.099618   -0.163231    0.200847   -0.317136
    6.100000    2.744908    2.574947    2.374094    0.008500    0.146872   -0.450264
    6.200000    2.941239    2.571485    2.293968   -0.038277    0.036521    0.035502
    6.300000    3.694340    2.777983    2.726090   -0.285743    0.286521    0.226382
    6.400000    3.196998    2.495396    2.578924    0.296031    0.123469   -0.372764
    6.500000    2.979243    3.108322    3.330702   -0.221388   -0.010232    0.054048
    6.600000    3.464077    3.626783    3.350743    0.074280    0.302037    0.328037
    6.700000    3.580230    3.636205    3.287088    0.068234    0.382169    0.065266
    6.800000    3.428327    3.581230    3.418809    0.129702    0.263494    0.131981
    6.900000    4.050436    3.472444    2.958527    0.242152    0.412758    0.387739
    7.000000    4.166292    3.795950    2.979333    0.019117    0.497884    0.080962
    7.100000    4.828466    3.984550    2.748692   -0.105174   -0.217143    0.339216
    7.200000    5.857149    4.097778    3.244371   -0.179136   -0.234045    1.175610
    7.300000    3.774936    3.481664    3.095319   -0.092357   -0.250608    0.372481
    7.400000    3.820818    3.206671    2.871423    0.030201   -0.021030    0.146196
    7.500000    3.799342    3.234175    2.796125   -0.232738   -0.143286    0.122379
    7.600000    4.469413    3.005019    2.710873    0.244726    0.021237   -0.083789
    7.700000    3.710595    2.717837    2.349748    0.078338    0.070022    0.191322
    7.800000    3.491669    2.803465    2.211306   -0.282366    0.065950    0.092255
    7.900000    2.562465    2.556622    1.879849   -0.024643    0.029798   -0.098985
    8.000000    2.452886    2.893675    2.090814   -0.201315   -0.007836   -0.069258
    8.100000    2.530506    2.510996    2.176988    0.071340    0.116970    0.093383
    8.200000    2.189934    2.503425    2.441405    0.074198    0.082934   -0.037692
    8.300000    2.337834    2.618203    2.646132    0.037465   -0.000183    0.096054
    8.400000    2.106020    2.432217    2.502543    0.101346    0.345256    0.033616
    8.500000    2.074199    2.709841    2.540707    0.216035    0.007365    0.178811
    8.600000    1.980496    2.580031    2.736805    0.288205    0.330748   -0.020416
    8.700000    1.822295    2.546155    2.588340    0.155869    0.093425    0.069812
    8.800000    2.123335    2.895328    2.585763   -0.124518    0.302709   -0.041705
    8.900000    2.008015    2.955561    2.488721    0.164300    0.336974    0.072304
    9.000000    1.860931    2.740916    2.293967   -0.079029    0.310869    0.003031
    9.100000    2.011614    2.824603    2.488762    0.166281    0.431265    0.155051
    9.200000    2.152984    2.551274    2.241382    0.226331    0.198411    0.138290
    9.300000    2.143782    2.359872    2.624763    0.160119    0.244781    0.013728
    9.400000    2.407508    2.538198    2.774444    0.157372    0.341564    0.091017
    9.500000    2.504424    2.610543    3.232086    0.086665    0.347602   -0.017495
    9.600000    2.610259    2.464169    3.067699    0.058183    0.191042   -0.139512
    9.700000    2.474719    2.312284    3.210896    0.074810    0.233457   -0.038341
    9.800000    2.235940    2.191521    2.709833    0.080851   -0.035089    0.000720
    9.900000    2.320883    2.666120    3.243449    0.044645    0.134220   -0.023708
   10.000000    2.749865    2.254873    2.761065    0.006713    0.038894   -0.054030
   10.100000    2.467565    2.362134    2.826584    0.164710    0.059377   -0.150097
   10.200000    2.470742    2.351185    2.632526   -0.124419    0.012604   -0.091714
   10.300000    2.747922    2.539216    2.953091    0.021978   -0.063408    0.064593
   10.400000    2.878361    2.386665    2.856642    0.061636    0.002685   -0.074252
   10.500000    2.693797    2.397555    2.753474    0.116350   -0.118383   -0.071715
   10.600000    2.440470    2.131902    2.730327    0.076495   -0.036456   -0.032298
   10.700000    2.830656    2.508505    2.609843    0.045767   -0.218581   -0.187202
   10.800000    3.021000    2.519945    2.754663    0.022109    0.103210    0.168834
   10.900000    2.791328    2.542039    3.081047   -0.051853    0.120367   -0.123281
   11.000000    2.878179    2.541469    3.314220   -0.131186   -0.045722   -0.014537
   11.100000    2.798456    2.285452    2.948525   -0.002392   -0.060624   -0.018286
   11.200000    3.078519    2.599622    3.071097    0.119605   -0.169231   -0.093378
   11.300000    2.743788    2.409572    3.135298   -0.004602   -0.131672   -0.083085
   11.400000    2.811750    2.514257    2.828509    0.019840   -0.196986   -0.099090
   11.500000    2.746451    2.539751    2.849057    0.012823   -0.166996   -0.102048
   11.600000    2.484524    2.449745    2.859610    0.020578   -0.086372   -0.245408
   11.700000    2.893765    2.649009    2.828142    0.056648   -0.026672   -0.161361
   11.800000    2.705575    2.400897    2.710596   -0.015555    0.021890   -0.099369
   11.900000    2.586028    2.734202    2.825703    0.019442    0.002558   -0.123589
   12.000000    2.635565    2.795219    2.687063   -0.097982   -0.096378   -0.105227
   12.100000    2.877635    2.637887    2.697395    0.118082   -0.101048   -0.024056
   12.200000    2.685510    2.799236    2.644861   -0.046890   -0.159851   -0.093587
   12.300000    2.722164    2.533348    2.432008   -0.013722   -0.141660   -0.036683
   12.400000    3.184610    2.856829    2.729128   -0.031512   -0.091077   -0.108326
   12.500000    2.597432    2.404181    2.574545   -0.119003   -0.002711   -0.045517
   12.600000    2.794711    2.684631    2.434838   -0.061821   -0.044560   -0.132319
   12.700000    2.850107    2.788558    2.655534    0.096626   -0.168452   -0.066608
   12.800000    2.643673    2.732862    2.406907    0.049456   -0.110397    0.025481
   12.900000    2.432459    2.634126    2.250786    0.089656    0.068141   -0.006005
   13.000000    2.515153    2.521819    2.497637   -0.029326    0.059908    0.036853
   13.100000    2.403780    2.409537    2.381928    0.064223   -0.094840   -0.021371
   13.200000    2.574800    2.572643    2.448260   -0.095399   -0.035014   -0.070737
   13.300000    2.285147    2.490836    2.248955   -0.053999   -0.040100   -0.029071
   13.400000    2.535834    2.429101    2.245431   -0.035257    0.056331   -0.064100
   13.500000    2.185517    2.110671    1.919193    0.045190   -0.087736    0.030657
   13.600000    2.128836    2.349110    2.016533   -0.084373    0.095923    0.032951
   13.700000    2.078281    2.280681    2.004246   -0.100415   -0.002219   -0.033357
   13.800000    2.083801    2.244527    2.086458   -0.045746   -0.001281    0.006340
   13.900000    2.299947    2.480636    2.368845   -0.122361    0.080935    0.071602
   14.000000    2.307983    2.275982    2.188272   -0.166594    0.083463    0.006382
   14.100000    2.038255    2.115637    2.153998   -0.060171   -0.026033   -0.001718
   14.500000    2.163121    2.040997    1.993923    0.096124   -0.093270   -0.030297
   15.000000    1.805733    1.968031    1.863241    0.014816   -0.006103    0.029141
   15.500000    1.735440    1.728093    1.788155   -0.040353   -0.030989   -0.053783
   16.000000    1.703079    1.805779    1.625971    0.037205   -0.039929    0.040048
   16.500000    1.791231    1.798711    1.635057    0.032595   -0.013721   -0.033156
   17.000000    1.521840    1.558875    1.522642    0.073976   -0.014637   -0.008647
   17.500000    1.789872    1.625055    1.633661    0.143220    0.021337    0.071041
   18.000000    1.501689    1.407025    1.557498   -0.021027   -0.020706   -0.054289
   18.500000    1.432349    1.446840    1.415160    0.003244   -0.035045    0.057778
   19.000000    1.356341    1.342087    1.268169    0.025099   -0.072213   -0.019763
   19.500000    1.366391    1.285745    1.170764   -0.013310    0.029003    0.004761
   20.000000    1.216242    1.241416    1.264012   -0.038100   -0.075573    0.066617
   20.500000    1.112955    1.078998    1.082730   -0.039751   -0.046656   -0.029823
   21.000000    1.074454    0.954642    1.020654    0.002100    0.027884   -0.002604
   21.500000    1.003520    1.142841    1.132239    0.039762    0.083596    0.047468
   22.000000    0.878842    0.852300    1.290772   -0.040307   -0.047455    0.084309
   22.500000    1.533848    1.349385    1.401736   -0.155516    0.134034    0.095715
   23.000000    0.962000    1.016057    1.054533    0.005122    0.007116    0.038514
   23.500000    0.970148    0.989224    1.040231    0.023610    0.079176    0.023817
```

Every transition under 30 eV was moved up by the 0.821 eV that brings the gap to HSE06's, with its dipole kept, and ε₁ was found again. That takes the mean static permittivity from 3.38 to 3.19, with principal values from 3.16 to 3.23.

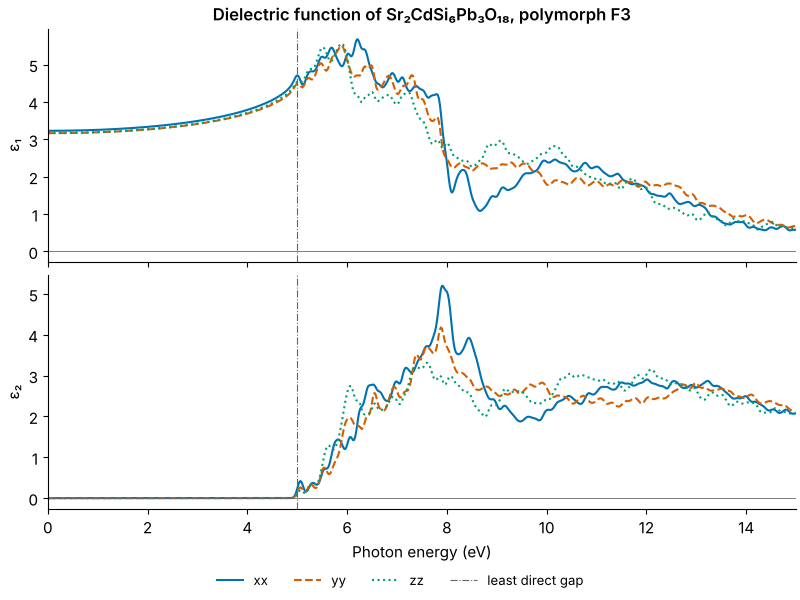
The real (top) and imaginary (bottom) diagonal parts of the dielectric tensor from independent transitions in r²SCAN+rVV10, moved up by 0.82 eV to HSE06's gap, smoothed by 0.05 eV.

The table gives the tensor that results, in the axes above, each value as a mean over 0.02 eV. The complex index is n + ik = √ε, the absorption coefficient is α = 4πk/λ, and the reflectance face on is |(√ε − 1)/(√ε + 1)|². In the table n, k and α are those of the mean of the tensor's diagonal, and R is the mean over its three principal polarisations.

| Energy (eV) | ε₁ xx | ε₁ yy | ε₁ zz | ε₁ xy | ε₁ xz | ε₁ yz | ε₂ xx | ε₂ yy | ε₂ zz | ε₂ xy | ε₂ xz | ε₂ yz | n | k | α (1/µm) | R (%) |
| --- | --- | --- | --- | --- | --- | --- | --- | --- | --- | --- | --- | --- | --- | --- | --- | --- |
| 0.0 | 3.23 | 3.16 | 3.17 | 0.00 | 0.00 | 0.00 | 0.00 | 0.00 | 0.00 | 0.00 | 0.00 | 0.00 | 1.785 | 0.000 | 0.00 | 7.9 |
| 0.5 | 3.24 | 3.17 | 3.17 | 0.00 | 0.00 | 0.00 | 0.00 | 0.00 | 0.00 | 0.00 | 0.00 | 0.00 | 1.787 | 0.000 | 0.00 | 8.0 |
| 1.0 | 3.25 | 3.19 | 3.19 | 0.00 | 0.00 | 0.00 | 0.00 | 0.00 | 0.00 | 0.00 | 0.00 | 0.00 | 1.792 | 0.000 | 0.00 | 8.0 |
| 1.5 | 3.29 | 3.22 | 3.22 | 0.00 | 0.00 | 0.00 | 0.00 | 0.00 | 0.00 | 0.00 | 0.00 | 0.00 | 1.801 | 0.000 | 0.00 | 8.2 |
| 2.0 | 3.33 | 3.26 | 3.27 | 0.00 | 0.00 | 0.00 | 0.00 | 0.00 | 0.00 | 0.00 | 0.00 | 0.00 | 1.814 | 0.000 | 0.00 | 8.4 |
| 2.5 | 3.40 | 3.33 | 3.33 | 0.00 | 0.00 | 0.00 | 0.00 | 0.00 | 0.00 | 0.00 | 0.00 | 0.00 | 1.831 | 0.000 | 0.00 | 8.6 |
| 3.0 | 3.49 | 3.41 | 3.42 | 0.00 | 0.00 | -0.01 | 0.00 | 0.00 | 0.00 | 0.00 | 0.00 | 0.00 | 1.855 | 0.000 | 0.00 | 9.0 |
| 3.5 | 3.61 | 3.53 | 3.54 | 0.00 | 0.00 | -0.01 | 0.00 | 0.00 | 0.00 | 0.00 | 0.00 | 0.00 | 1.887 | 0.000 | 0.00 | 9.4 |
| 4.0 | 3.79 | 3.69 | 3.71 | 0.00 | 0.00 | -0.02 | 0.00 | 0.00 | 0.00 | 0.00 | 0.00 | 0.00 | 1.931 | 0.000 | 0.00 | 10.1 |
| 4.1 | 3.83 | 3.73 | 3.75 | 0.00 | 0.00 | -0.02 | 0.00 | 0.00 | 0.00 | 0.00 | 0.00 | 0.00 | 1.942 | 0.000 | 0.00 | 10.3 |
| 4.2 | 3.88 | 3.77 | 3.80 | 0.00 | 0.00 | -0.02 | 0.00 | 0.00 | 0.00 | 0.00 | 0.00 | 0.00 | 1.954 | 0.000 | 0.00 | 10.4 |
| 4.3 | 3.93 | 3.82 | 3.85 | 0.00 | 0.00 | -0.02 | 0.00 | 0.00 | 0.00 | 0.00 | 0.00 | 0.00 | 1.966 | 0.000 | 0.00 | 10.6 |
| 4.4 | 3.99 | 3.87 | 3.91 | 0.00 | 0.00 | -0.03 | 0.00 | 0.00 | 0.00 | 0.00 | 0.00 | 0.00 | 1.980 | 0.000 | 0.00 | 10.8 |
| 4.5 | 4.05 | 3.93 | 3.97 | 0.00 | 0.00 | -0.03 | 0.00 | 0.00 | 0.00 | 0.00 | 0.00 | 0.00 | 1.996 | 0.000 | 0.00 | 11.1 |
| 4.6 | 4.12 | 4.00 | 4.04 | 0.00 | 0.00 | -0.04 | 0.00 | 0.00 | 0.00 | 0.00 | 0.00 | 0.00 | 2.014 | 0.000 | 0.00 | 11.3 |
| 4.7 | 4.21 | 4.07 | 4.12 | 0.01 | -0.01 | -0.05 | 0.00 | 0.00 | 0.00 | 0.00 | 0.00 | 0.00 | 2.034 | 0.000 | 0.00 | 11.6 |
| 4.8 | 4.32 | 4.17 | 4.22 | 0.02 | -0.02 | -0.06 | 0.00 | 0.00 | 0.00 | 0.00 | 0.00 | 0.00 | 2.058 | 0.000 | 0.00 | 12.0 |
| 4.9 | 4.46 | 4.29 | 4.35 | 0.06 | -0.03 | -0.09 | 0.00 | 0.00 | 0.00 | 0.00 | 0.00 | 0.00 | 2.090 | 0.000 | 0.00 | 12.4 |
| 5.0 | 4.88 | 4.60 | 4.60 | 0.26 | -0.17 | -0.20 | 0.06 | 0.04 | 0.02 | 0.04 | -0.03 | -0.02 | 2.166 | 0.009 | 0.48 | 13.5 |
| 5.1 | 4.23 | 4.23 | 4.43 | -0.29 | 0.23 | 0.09 | 0.41 | 0.24 | 0.23 | 0.25 | -0.19 | -0.15 | 2.074 | 0.071 | 3.66 | 12.3 |
| 5.2 | 4.82 | 4.79 | 4.89 | -0.08 | 0.15 | -0.02 | 0.08 | 0.10 | 0.08 | 0.04 | 0.00 | 0.01 | 2.199 | 0.020 | 1.06 | 14.0 |
| 5.3 | 4.83 | 4.53 | 4.87 | -0.10 | 0.12 | -0.07 | 0.40 | 0.34 | 0.42 | 0.09 | 0.08 | 0.04 | 2.180 | 0.089 | 4.78 | 13.8 |
| 5.4 | 4.87 | 4.90 | 5.15 | -0.11 | 0.04 | -0.25 | 0.20 | 0.18 | 0.24 | 0.00 | 0.06 | -0.09 | 2.231 | 0.046 | 2.53 | 14.5 |
| 5.5 | 5.34 | 5.15 | 5.58 | -0.06 | 0.01 | -0.06 | 0.70 | 0.75 | 0.76 | 0.18 | 0.18 | -0.19 | 2.319 | 0.159 | 8.88 | 16.0 |
| 5.6 | 5.20 | 4.72 | 5.36 | -0.34 | -0.31 | -0.19 | 0.52 | 0.52 | 1.36 | 0.11 | 0.05 | 0.13 | 2.264 | 0.177 | 10.04 | 15.3 |
| 5.7 | 5.71 | 5.33 | 5.08 | -0.24 | -0.04 | -0.13 | 1.26 | 0.72 | 1.07 | 0.01 | -0.22 | -0.27 | 2.329 | 0.218 | 12.61 | 16.3 |
| 5.8 | 5.13 | 5.31 | 5.54 | -0.42 | 0.30 | -0.16 | 1.42 | 0.98 | 1.34 | -0.17 | -0.02 | -0.23 | 2.323 | 0.268 | 15.77 | 16.4 |
| 5.9 | 4.74 | 5.65 | 5.65 | -0.24 | 0.07 | -0.13 | 1.47 | 1.57 | 2.07 | -0.32 | 0.20 | -0.44 | 2.341 | 0.363 | 21.73 | 17.1 |
| 6.0 | 5.53 | 5.01 | 5.18 | -0.11 | 0.12 | -0.16 | 1.25 | 2.01 | 2.87 | -0.29 | 0.23 | -0.10 | 2.331 | 0.439 | 26.67 | 17.6 |
| 6.1 | 4.93 | 4.56 | 4.26 | 0.10 | -0.33 | 0.03 | 1.46 | 2.08 | 3.03 | -0.50 | 0.35 | -0.85 | 2.198 | 0.498 | 30.82 | 16.6 |
| 6.2 | 6.10 | 4.89 | 4.48 | -0.03 | -0.20 | 0.23 | 1.73 | 1.74 | 2.25 | -0.28 | -0.08 | -0.49 | 2.308 | 0.414 | 25.99 | 17.1 |
| 6.3 | 5.07 | 4.55 | 3.79 | 0.11 | -0.06 | 0.69 | 2.04 | 1.29 | 1.83 | -0.33 | 0.06 | -0.38 | 2.152 | 0.399 | 25.50 | 15.0 |
| 6.4 | 5.41 | 4.76 | 4.26 | -0.14 | -0.18 | 0.65 | 3.08 | 2.40 | 2.31 | -0.31 | -0.08 | -0.23 | 2.267 | 0.573 | 37.14 | 17.6 |
| 6.5 | 5.05 | 5.61 | 4.60 | 0.17 | -0.40 | 0.73 | 2.71 | 2.31 | 2.12 | -0.53 | -0.46 | 0.18 | 2.314 | 0.514 | 33.88 | 17.7 |
| 6.6 | 4.38 | 3.99 | 3.84 | 0.24 | 0.07 | 0.25 | 2.41 | 2.14 | 2.14 | 0.13 | -0.09 | 0.13 | 2.087 | 0.534 | 35.75 | 14.9 |
| 6.7 | 4.05 | 4.22 | 4.02 | 0.34 | -0.03 | 0.39 | 2.56 | 2.15 | 2.14 | -0.20 | -0.15 | 0.11 | 2.097 | 0.545 | 36.99 | 15.2 |
| 6.8 | 4.40 | 4.65 | 4.05 | 0.00 | -0.03 | 0.32 | 2.50 | 2.31 | 2.25 | -0.03 | -0.29 | 0.28 | 2.160 | 0.545 | 37.58 | 15.9 |
| 6.9 | 4.89 | 4.44 | 3.91 | 0.52 | 0.17 | 0.11 | 2.54 | 2.67 | 2.53 | -0.14 | -0.43 | 0.30 | 2.183 | 0.591 | 41.33 | 16.8 |
| 7.0 | 4.47 | 4.04 | 3.79 | 0.08 | 0.34 | 0.19 | 3.12 | 2.74 | 2.55 | 0.09 | -0.07 | 0.11 | 2.129 | 0.658 | 46.71 | 16.7 |
| 7.1 | 5.11 | 4.61 | 4.37 | 0.08 | 0.26 | 0.41 | 2.57 | 2.35 | 2.29 | 0.09 | -0.05 | 0.18 | 2.232 | 0.538 | 38.73 | 16.8 |
| 7.2 | 4.37 | 4.36 | 4.22 | 0.24 | 0.07 | 0.01 | 3.13 | 2.60 | 2.58 | 0.27 | -0.37 | 0.22 | 2.173 | 0.637 | 46.50 | 17.0 |
| 7.3 | 4.28 | 4.88 | 4.13 | 0.04 | 0.57 | 0.14 | 2.97 | 2.92 | 3.33 | -0.14 | -0.03 | 0.02 | 2.216 | 0.693 | 51.29 | 18.2 |
| 7.4 | 4.48 | 4.05 | 3.77 | 0.24 | 0.56 | 0.23 | 3.46 | 3.93 | 3.33 | 0.09 | 0.20 | 0.34 | 2.184 | 0.818 | 61.33 | 19.1 |
| 7.5 | 4.35 | 4.33 | 3.57 | 0.15 | 0.23 | 0.34 | 3.48 | 3.49 | 3.19 | 0.13 | 0.16 | 0.36 | 2.167 | 0.781 | 59.38 | 18.5 |
| 7.6 | 3.76 | 3.57 | 3.26 | -0.05 | 0.15 | -0.06 | 4.09 | 3.81 | 3.52 | 0.44 | 0.41 | 0.43 | 2.089 | 0.912 | 70.25 | 19.4 |
| 7.7 | 4.26 | 3.41 | 2.80 | -0.13 | 0.27 | -0.12 | 4.04 | 3.56 | 3.08 | 0.27 | 0.36 | 0.44 | 2.058 | 0.865 | 67.47 | 18.4 |
| 7.8 | 4.17 | 3.78 | 3.17 | -0.12 | 0.09 | -0.09 | 4.24 | 3.39 | 2.80 | -0.13 | 0.23 | 0.25 | 2.096 | 0.829 | 65.54 | 18.2 |
| 7.9 | 2.95 | 2.56 | 2.52 | 0.61 | -0.31 | -0.28 | 6.59 | 4.93 | 3.25 | -1.36 | 0.96 | -0.35 | 2.034 | 1.210 | 96.87 | 23.1 |
| 8.0 | 2.79 | 2.68 | 3.20 | -0.33 | 0.51 | -0.15 | 5.11 | 3.82 | 2.84 | 0.44 | 0.34 | -0.08 | 1.970 | 0.996 | 80.78 | 19.7 |
| 8.1 | 1.33 | 2.29 | 2.68 | -0.29 | -0.19 | -0.28 | 4.09 | 3.46 | 2.98 | -0.09 | 0.35 | -0.10 | 1.760 | 0.997 | 81.87 | 18.7 |
| 8.2 | 2.13 | 2.43 | 2.64 | -0.13 | -0.20 | 0.05 | 3.73 | 3.07 | 2.75 | 0.09 | 0.13 | -0.01 | 1.787 | 0.891 | 74.04 | 16.6 |
| 8.3 | 2.37 | 2.52 | 2.53 | 0.06 | -0.27 | -0.08 | 4.02 | 3.30 | 2.67 | -0.30 | 0.14 | -0.01 | 1.819 | 0.915 | 77.01 | 17.2 |
| 8.4 | 2.31 | 2.29 | 2.55 | 0.04 | -0.23 | 0.08 | 4.04 | 2.88 | 2.51 | 0.19 | -0.03 | 0.00 | 1.779 | 0.883 | 75.20 | 16.3 |
| 8.5 | 1.38 | 2.04 | 2.20 | 0.02 | 0.05 | 0.08 | 3.75 | 2.89 | 2.27 | -0.06 | -0.04 | -0.01 | 1.640 | 0.905 | 77.99 | 16.0 |
| 8.6 | 1.20 | 2.30 | 2.35 | -0.12 | -0.22 | 0.02 | 3.42 | 2.69 | 2.15 | -0.25 | 0.20 | 0.08 | 1.632 | 0.844 | 73.57 | 15.1 |
| 8.7 | 1.01 | 2.35 | 2.39 | 0.17 | -0.12 | 0.03 | 2.87 | 2.81 | 2.26 | -0.13 | -0.03 | 0.00 | 1.610 | 0.821 | 72.44 | 14.7 |
| 8.8 | 1.21 | 2.37 | 2.90 | 0.10 | -0.14 | 0.06 | 2.48 | 2.62 | 1.80 | -0.20 | 0.01 | 0.03 | 1.631 | 0.706 | 62.93 | 13.0 |
| 8.9 | 1.58 | 2.17 | 2.70 | 0.33 | 0.03 | 0.21 | 2.33 | 2.49 | 2.37 | -0.02 | 0.01 | 0.01 | 1.639 | 0.731 | 65.95 | 12.9 |
| 9.0 | 1.33 | 2.13 | 2.97 | 0.15 | -0.09 | 0.04 | 2.26 | 2.52 | 2.25 | 0.04 | -0.05 | 0.10 | 1.631 | 0.719 | 65.61 | 12.9 |
| 9.1 | 1.84 | 2.41 | 3.07 | 0.08 | -0.07 | 0.12 | 2.17 | 2.54 | 2.49 | 0.05 | 0.01 | 0.07 | 1.712 | 0.701 | 64.69 | 12.9 |
| 9.2 | 1.57 | 2.25 | 2.56 | 0.13 | 0.13 | 0.22 | 2.22 | 2.49 | 2.73 | 0.14 | -0.10 | 0.31 | 1.643 | 0.755 | 70.43 | 13.1 |
| 9.3 | 1.76 | 2.49 | 2.76 | 0.15 | -0.05 | -0.18 | 1.99 | 2.60 | 2.55 | 0.18 | 0.08 | 0.15 | 1.684 | 0.707 | 66.65 | 12.6 |
| 9.4 | 1.83 | 2.16 | 2.60 | 0.09 | -0.10 | 0.25 | 1.85 | 2.63 | 2.56 | 0.27 | -0.03 | 0.20 | 1.646 | 0.713 | 67.97 | 12.3 |
| 9.5 | 1.98 | 2.40 | 2.42 | -0.13 | 0.05 | 0.08 | 1.88 | 2.67 | 2.68 | 0.09 | -0.06 | 0.06 | 1.670 | 0.721 | 69.42 | 12.6 |
| 9.6 | 2.17 | 2.50 | 2.47 | -0.12 | -0.05 | 0.17 | 1.95 | 2.54 | 2.38 | -0.04 | -0.03 | 0.13 | 1.685 | 0.679 | 66.06 | 12.1 |
| 9.7 | 2.14 | 2.22 | 2.56 | 0.08 | 0.09 | 0.14 | 2.01 | 2.92 | 2.30 | 0.09 | -0.04 | 0.30 | 1.679 | 0.717 | 70.50 | 12.6 |
| 9.8 | 2.10 | 2.17 | 2.45 | 0.07 | -0.06 | 0.09 | 2.00 | 2.93 | 2.51 | -0.14 | 0.06 | 0.28 | 1.671 | 0.742 | 73.67 | 13.0 |
| 9.9 | 2.51 | 2.00 | 2.69 | 0.18 | 0.01 | 0.09 | 1.77 | 2.90 | 2.28 | 0.13 | 0.11 | 0.33 | 1.694 | 0.684 | 68.61 | 12.4 |
| 10.0 | 2.35 | 1.71 | 2.47 | 0.14 | -0.11 | -0.18 | 2.30 | 2.73 | 2.41 | 0.19 | 0.08 | 0.22 | 1.655 | 0.748 | 75.86 | 13.2 |
| 10.1 | 2.38 | 1.75 | 2.92 | 0.00 | -0.18 | -0.05 | 2.10 | 2.31 | 2.41 | 0.11 | 0.09 | 0.16 | 1.676 | 0.678 | 69.45 | 12.2 |
| 10.2 | 2.47 | 1.92 | 2.90 | -0.17 | -0.14 | -0.06 | 2.45 | 2.50 | 2.59 | 0.24 | 0.09 | 0.22 | 1.722 | 0.730 | 75.43 | 13.4 |
| 10.3 | 2.44 | 1.95 | 2.71 | -0.12 | -0.24 | -0.22 | 2.49 | 2.51 | 3.01 | 0.09 | 0.09 | 0.38 | 1.723 | 0.775 | 80.92 | 14.1 |
| 10.4 | 2.40 | 1.84 | 2.66 | -0.12 | -0.20 | -0.21 | 2.50 | 2.45 | 2.94 | 0.12 | -0.10 | 0.15 | 1.702 | 0.773 | 81.43 | 13.9 |
| 10.5 | 2.13 | 1.84 | 2.26 | -0.04 | -0.03 | -0.22 | 2.48 | 2.31 | 3.31 | 0.04 | -0.05 | 0.26 | 1.655 | 0.816 | 86.79 | 14.1 |
| 10.6 | 2.06 | 1.90 | 2.21 | -0.05 | -0.08 | -0.36 | 2.31 | 2.41 | 3.07 | 0.06 | 0.03 | 0.12 | 1.638 | 0.793 | 85.15 | 13.7 |
| 10.7 | 2.31 | 2.00 | 2.27 | -0.10 | -0.05 | -0.20 | 2.20 | 2.47 | 2.87 | 0.04 | -0.09 | 0.17 | 1.663 | 0.756 | 82.00 | 13.2 |
| 10.8 | 2.50 | 1.73 | 2.06 | -0.10 | -0.19 | -0.24 | 2.59 | 2.51 | 2.97 | -0.01 | 0.02 | 0.00 | 1.660 | 0.811 | 88.75 | 14.3 |
| 10.9 | 2.19 | 1.84 | 1.91 | -0.02 | -0.08 | -0.18 | 2.55 | 2.29 | 2.88 | 0.07 | -0.12 | 0.02 | 1.616 | 0.797 | 88.02 | 13.6 |
| 11.0 | 2.27 | 1.92 | 1.83 | -0.16 | -0.03 | -0.24 | 2.60 | 2.41 | 2.97 | -0.07 | -0.09 | 0.08 | 1.634 | 0.813 | 90.69 | 14.1 |
| 11.1 | 2.15 | 1.84 | 1.98 | 0.00 | 0.00 | -0.21 | 2.76 | 2.46 | 2.97 | -0.04 | 0.00 | 0.02 | 1.637 | 0.833 | 93.76 | 14.4 |
| 11.2 | 2.15 | 1.81 | 1.84 | 0.01 | -0.12 | -0.25 | 2.67 | 2.13 | 2.75 | 0.02 | 0.05 | 0.01 | 1.598 | 0.787 | 89.39 | 13.3 |
| 11.3 | 2.07 | 1.85 | 1.82 | -0.06 | -0.10 | -0.24 | 2.69 | 2.50 | 2.85 | 0.10 | -0.06 | -0.14 | 1.613 | 0.831 | 95.19 | 14.2 |
| 11.4 | 2.06 | 1.77 | 1.87 | 0.03 | -0.12 | -0.23 | 2.52 | 2.25 | 2.82 | -0.08 | -0.03 | 0.02 | 1.591 | 0.795 | 91.89 | 13.4 |
| 11.5 | 1.91 | 2.03 | 1.60 | 0.03 | -0.12 | -0.14 | 2.84 | 2.22 | 2.55 | 0.04 | -0.11 | -0.17 | 1.578 | 0.803 | 93.60 | 13.4 |
| 11.6 | 1.99 | 1.93 | 1.97 | -0.06 | 0.14 | 0.03 | 2.91 | 2.48 | 2.71 | 0.01 | 0.02 | 0.03 | 1.628 | 0.829 | 97.47 | 14.2 |
| 11.7 | 1.71 | 1.90 | 2.00 | -0.05 | -0.11 | -0.05 | 2.88 | 2.50 | 2.73 | -0.03 | 0.03 | 0.02 | 1.606 | 0.842 | 99.81 | 14.4 |
| 11.8 | 1.79 | 1.72 | 1.84 | 0.00 | -0.05 | -0.23 | 2.76 | 2.45 | 3.03 | -0.12 | -0.09 | 0.04 | 1.589 | 0.863 | 103.26 | 14.7 |
| 11.9 | 1.70 | 1.76 | 1.65 | 0.09 | -0.05 | -0.20 | 2.80 | 2.30 | 2.97 | -0.04 | 0.03 | -0.06 | 1.563 | 0.860 | 103.78 | 14.5 |
| 12.0 | 1.74 | 1.91 | 1.72 | 0.01 | -0.20 | -0.24 | 2.96 | 2.59 | 3.01 | 0.13 | 0.05 | -0.05 | 1.606 | 0.888 | 108.00 | 15.3 |
| 12.1 | 1.52 | 1.76 | 1.43 | -0.09 | -0.03 | -0.11 | 2.75 | 2.48 | 3.09 | 0.05 | -0.11 | -0.13 | 1.542 | 0.900 | 110.32 | 15.2 |
| 12.2 | 1.43 | 1.85 | 1.17 | -0.01 | -0.14 | -0.07 | 2.81 | 2.42 | 2.90 | -0.03 | -0.05 | -0.20 | 1.511 | 0.896 | 110.80 | 15.1 |
| 12.3 | 1.40 | 1.73 | 1.19 | -0.08 | 0.00 | -0.01 | 2.70 | 2.36 | 2.91 | 0.12 | -0.23 | -0.14 | 1.494 | 0.889 | 110.85 | 14.8 |
| 12.4 | 1.32 | 1.84 | 1.11 | -0.04 | -0.05 | 0.09 | 2.53 | 2.39 | 2.85 | 0.00 | -0.24 | -0.15 | 1.480 | 0.875 | 109.96 | 14.6 |
| 12.5 | 1.54 | 1.86 | 1.25 | -0.09 | 0.08 | -0.02 | 3.00 | 2.50 | 2.73 | 0.00 | -0.13 | -0.05 | 1.533 | 0.894 | 113.29 | 15.1 |
| 12.6 | 1.32 | 1.63 | 1.10 | -0.09 | 0.08 | 0.02 | 2.97 | 2.68 | 2.91 | -0.04 | -0.06 | -0.11 | 1.501 | 0.950 | 121.38 | 16.2 |
| 12.7 | 1.23 | 1.64 | 1.14 | 0.02 | -0.02 | -0.04 | 2.59 | 2.72 | 2.81 | -0.11 | -0.05 | 0.03 | 1.476 | 0.917 | 118.09 | 15.4 |
| 12.8 | 1.27 | 1.44 | 0.94 | 0.00 | 0.10 | -0.12 | 2.65 | 2.73 | 2.70 | -0.09 | -0.15 | -0.11 | 1.444 | 0.933 | 121.03 | 15.7 |
| 12.9 | 1.32 | 1.59 | 1.13 | 0.03 | 0.06 | -0.08 | 2.84 | 2.60 | 2.55 | 0.10 | -0.06 | -0.16 | 1.471 | 0.905 | 118.36 | 15.1 |
| 13.0 | 1.21 | 1.26 | 0.76 | -0.15 | 0.05 | 0.02 | 2.62 | 2.92 | 2.71 | 0.00 | -0.07 | -0.20 | 1.420 | 0.968 | 127.59 | 16.4 |
| 13.1 | 1.20 | 1.30 | 0.90 | -0.10 | 0.07 | 0.01 | 2.77 | 2.58 | 2.43 | 0.05 | 0.02 | -0.18 | 1.407 | 0.922 | 122.45 | 15.3 |
| 13.2 | 1.30 | 1.27 | 1.21 | -0.05 | 0.03 | -0.05 | 2.84 | 2.60 | 2.32 | -0.11 | -0.15 | 0.00 | 1.438 | 0.899 | 120.30 | 14.8 |
| 13.3 | 0.85 | 1.15 | 0.99 | 0.00 | 0.17 | 0.09 | 2.78 | 2.65 | 2.72 | -0.15 | -0.10 | -0.07 | 1.395 | 0.974 | 131.36 | 16.6 |
| 13.4 | 0.90 | 1.13 | 0.78 | -0.07 | 0.01 | 0.01 | 2.71 | 2.63 | 2.48 | -0.03 | -0.13 | -0.04 | 1.361 | 0.957 | 130.01 | 16.2 |
| 13.5 | 0.83 | 1.16 | 0.87 | 0.10 | 0.13 | 0.00 | 2.62 | 2.71 | 2.51 | -0.01 | -0.05 | -0.17 | 1.367 | 0.955 | 130.72 | 16.1 |
| 13.6 | 0.74 | 1.06 | 0.66 | 0.07 | 0.05 | 0.04 | 2.47 | 2.51 | 2.34 | -0.04 | 0.10 | -0.08 | 1.303 | 0.936 | 129.07 | 15.8 |
| 13.7 | 0.70 | 0.98 | 0.86 | -0.02 | 0.08 | 0.16 | 2.44 | 2.76 | 2.21 | 0.07 | -0.01 | -0.02 | 1.314 | 0.939 | 130.39 | 15.7 |
| 13.8 | 0.82 | 0.99 | 0.89 | -0.03 | 0.12 | 0.06 | 2.49 | 2.44 | 2.45 | 0.02 | 0.01 | 0.05 | 1.327 | 0.927 | 129.63 | 15.4 |
| 13.9 | 0.81 | 0.90 | 0.88 | -0.09 | -0.02 | -0.01 | 2.41 | 2.52 | 2.37 | 0.12 | 0.06 | -0.04 | 1.313 | 0.927 | 130.66 | 15.4 |
| 14.0 | 0.66 | 1.01 | 0.83 | -0.17 | 0.02 | -0.02 | 2.69 | 2.49 | 2.42 | -0.05 | -0.04 | -0.02 | 1.323 | 0.957 | 135.85 | 16.2 |
| 14.1 | 0.59 | 0.81 | 0.66 | 0.01 | -0.01 | 0.00 | 2.32 | 2.62 | 2.34 | -0.09 | -0.06 | -0.05 | 1.267 | 0.957 | 136.80 | 16.3 |
| 14.2 | 0.63 | 0.74 | 0.53 | -0.04 | -0.04 | 0.02 | 2.38 | 2.40 | 2.47 | 0.01 | -0.08 | 0.07 | 1.251 | 0.965 | 138.88 | 16.6 |
| 14.3 | 0.54 | 0.71 | 0.57 | -0.08 | 0.09 | -0.04 | 2.32 | 2.32 | 2.10 | 0.09 | 0.01 | -0.06 | 1.211 | 0.928 | 134.53 | 15.8 |
| 14.4 | 0.53 | 0.82 | 0.71 | -0.08 | 0.11 | -0.02 | 2.06 | 2.25 | 2.02 | -0.07 | -0.02 | 0.09 | 1.205 | 0.875 | 127.74 | 14.4 |
| 14.5 | 0.66 | 0.74 | 0.80 | -0.08 | 0.07 | -0.01 | 2.24 | 2.48 | 2.05 | -0.08 | -0.05 | -0.03 | 1.246 | 0.904 | 132.89 | 15.0 |
| 14.6 | 0.56 | 0.68 | 0.62 | -0.05 | 0.07 | 0.01 | 2.20 | 2.46 | 2.27 | -0.05 | 0.03 | -0.06 | 1.227 | 0.940 | 139.07 | 16.0 |
| 14.7 | 0.79 | 0.82 | 0.75 | -0.07 | 0.11 | 0.05 | 1.94 | 2.16 | 2.00 | -0.09 | 0.04 | -0.04 | 1.217 | 0.834 | 124.32 | 13.3 |
| 14.8 | 0.72 | 0.68 | 0.70 | -0.04 | 0.00 | 0.03 | 2.29 | 2.42 | 2.24 | -0.14 | 0.04 | 0.07 | 1.248 | 0.928 | 139.16 | 15.6 |
| 14.9 | 0.55 | 0.62 | 0.68 | 0.06 | 0.05 | -0.04 | 1.95 | 2.09 | 2.01 | -0.10 | 0.01 | -0.04 | 1.168 | 0.865 | 130.56 | 14.2 |
| 15.0 | 0.57 | 0.71 | 0.62 | 0.09 | 0.05 | -0.01 | 2.02 | 2.10 | 1.96 | -0.11 | 0.09 | -0.08 | 1.173 | 0.864 | 131.28 | 14.2 |
| 15.5 | 0.48 | 0.66 | 0.53 | 0.00 | 0.02 | -0.08 | 1.91 | 1.98 | 1.94 | -0.02 | -0.02 | 0.00 | 1.136 | 0.855 | 134.34 | 14.2 |
| 16.0 | 0.54 | 0.71 | 0.65 | 0.05 | -0.06 | 0.08 | 1.84 | 1.94 | 1.85 | -0.14 | -0.03 | 0.03 | 1.143 | 0.821 | 133.09 | 13.2 |
| 16.5 | 0.62 | 0.59 | 0.54 | 0.05 | 0.03 | 0.06 | 1.78 | 1.98 | 1.89 | -0.01 | -0.11 | -0.07 | 1.129 | 0.834 | 139.40 | 13.6 |
| 17.0 | 0.50 | 0.46 | 0.52 | 0.03 | 0.07 | 0.02 | 1.81 | 1.92 | 1.66 | 0.03 | 0.00 | 0.02 | 1.085 | 0.827 | 142.51 | 13.7 |
| 17.5 | 0.34 | 0.29 | 0.41 | 0.00 | 0.00 | -0.03 | 1.75 | 1.87 | 1.68 | 0.08 | 0.02 | -0.03 | 1.035 | 0.853 | 151.36 | 15.0 |
| 18.0 | 0.41 | 0.33 | 0.42 | 0.01 | 0.08 | -0.06 | 1.63 | 1.57 | 1.58 | -0.01 | 0.05 | -0.02 | 1.006 | 0.791 | 144.33 | 13.5 |
| 18.5 | 0.29 | 0.29 | 0.33 | -0.10 | -0.04 | -0.11 | 1.54 | 1.50 | 1.52 | 0.01 | -0.03 | 0.00 | 0.962 | 0.790 | 148.04 | 14.1 |
| 19.0 | 0.35 | 0.37 | 0.41 | -0.03 | 0.03 | 0.01 | 1.49 | 1.40 | 1.40 | 0.00 | 0.01 | 0.00 | 0.964 | 0.742 | 142.97 | 12.5 |
| 19.5 | 0.23 | 0.27 | 0.30 | -0.04 | 0.03 | 0.02 | 1.39 | 1.38 | 1.42 | 0.01 | 0.01 | -0.03 | 0.919 | 0.760 | 150.19 | 13.7 |
| 20.0 | 0.25 | 0.32 | 0.33 | -0.03 | 0.01 | 0.05 | 1.33 | 1.29 | 1.22 | 0.02 | 0.02 | -0.06 | 0.898 | 0.714 | 144.71 | 12.6 |
| 20.5 | 0.30 | 0.23 | 0.39 | -0.03 | 0.03 | 0.03 | 1.23 | 1.18 | 1.15 | -0.05 | 0.04 | 0.02 | 0.875 | 0.678 | 140.88 | 12.0 |
| 21.0 | 0.21 | 0.19 | 0.28 | -0.02 | -0.01 | 0.05 | 1.22 | 1.19 | 1.23 | -0.03 | 0.04 | -0.12 | 0.854 | 0.710 | 151.14 | 13.3 |
| 21.5 | 0.24 | 0.31 | 0.37 | 0.00 | -0.04 | 0.08 | 1.09 | 1.06 | 1.09 | 0.02 | -0.05 | 0.00 | 0.845 | 0.637 | 138.85 | 11.4 |
| 22.0 | 0.31 | 0.32 | 0.43 | 0.05 | 0.03 | -0.01 | 1.06 | 1.01 | 1.02 | 0.00 | 0.04 | 0.00 | 0.849 | 0.606 | 135.22 | 10.4 |
| 22.5 | 0.29 | 0.01 | 0.35 | -0.16 | -0.02 | -0.07 | 1.12 | 1.27 | 1.24 | 0.10 | 0.07 | 0.17 | 0.850 | 0.712 | 162.33 | 13.5 |
| 23.0 | 0.33 | 0.30 | 0.25 | -0.04 | 0.01 | -0.06 | 0.98 | 1.18 | 1.32 | -0.16 | -0.15 | -0.04 | 0.863 | 0.672 | 156.69 | 12.1 |
| 23.5 | 0.01 | 0.01 | 0.02 | 0.12 | -0.14 | 0.04 | 1.33 | 1.17 | 1.52 | -0.15 | 0.15 | 0.04 | 0.823 | 0.815 | 194.04 | 17.3 |
| 24.0 | 0.13 | 0.07 | 0.06 | 0.18 | 0.00 | -0.01 | 1.13 | 1.12 | 0.92 | 0.01 | 0.02 | -0.04 | 0.758 | 0.698 | 169.86 | 15.6 |
| 24.5 | 0.00 | 0.11 | -0.03 | 0.00 | -0.10 | -0.04 | 0.95 | 1.01 | 1.00 | 0.01 | -0.03 | 0.03 | 0.712 | 0.695 | 172.61 | 16.8 |

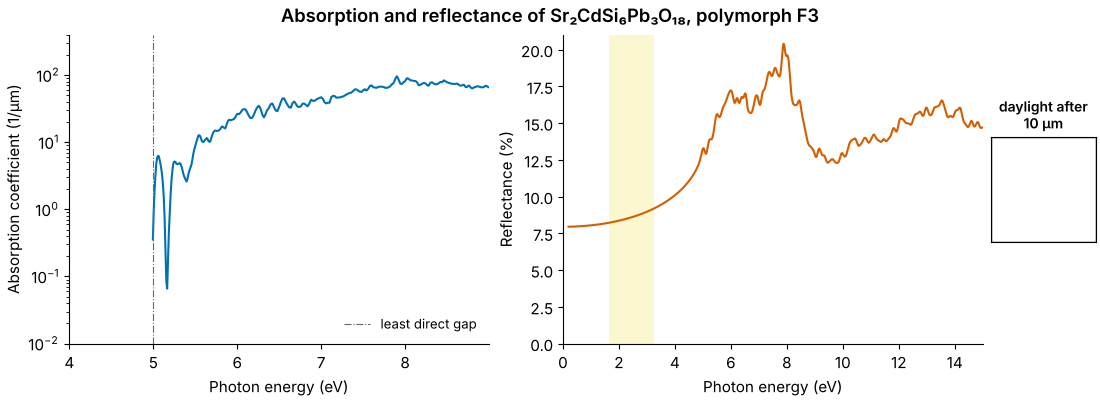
The absorption coefficient of the mean permittivity (left), and the reflectance face on as a mean over polarisations, smoothed by 0.05 eV (middle), moved up by 0.82 eV to HSE06's gap. Yellow marks the visible range. The square is the colour of daylight after 10 µm of the crystal, with no loss to reflection.

Daylight that has passed 10 µm of the crystal has the CIELAB coordinates L* 100, a* 0, b* 0, which is colourless. With no shift it has L* 100, a* 0, b* 0, which is colourless. Daylight and the eye are the CIE's standards, D65 and the observer of 1931.

These are the most prominent peaks of the mean ε₂ between bands below 15 eV, after smoothing by 0.1 eV. The shares are those of the transitions within 0.25 eV of each, by the shells on which they start and end.

| Energy (eV) | ε₂ | Largest shares |
| --- | --- | --- |
| 7.92 | 3.89 | O p → Pb p 40% and O p → O p 20% |
| 12.08 | 2.78 | O p → Sr d 28%, O p → O p 19% and O p → Pb p 10% |

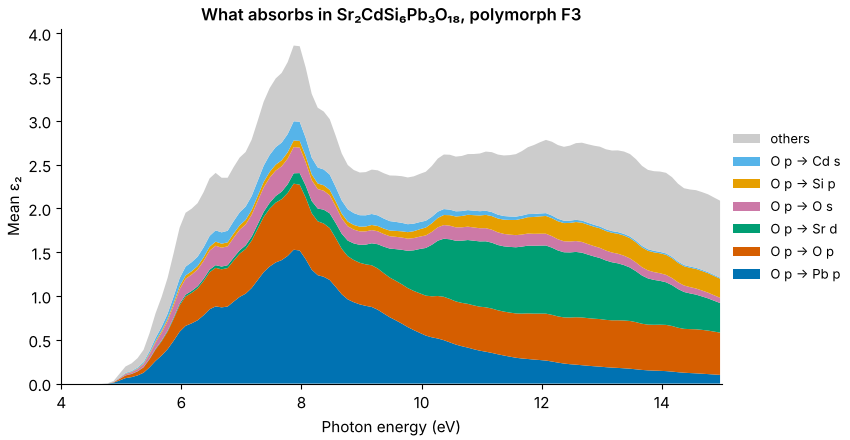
The mean ε₂, moved up by 0.82 eV to HSE06's gap, smoothed by 0.1 eV and split by the shells on which its transitions start and end. The shares are those at the coarser mesh's points, by the states' weights in the atoms' spheres.

#### Energy loss and films

A fast electron loses energy in proportion to −Im(1/ε), which peaks at a plasmon, where ε₁ passes through zero. A peak at which ε₁ stays far from zero comes from transitions between bands, and the main plasmon can lie above the range shown. Local fields, which are left out, move such peaks, and transitions above 30 eV count here only by their static part. The curve is highest near the end of its range, and isn't reliable there, since local fields can damp such a rise strongly and the calculated bands are running out.

A free-standing film of thickness d passes the share |(1 − r²) e^(iδ) / (1 − r² e^(2iδ))|² of the light, with r = (√ε − 1)/(√ε + 1) and δ = 2π √ε d/λ. The table gives it in %, for the mean permittivity.

| Wavelength (nm) | 50 nm | 200 nm | 1000 nm |
| --- | --- | --- | --- |
| 193 | 12.0 | 0.0 | 0.0 |
| 248 | 87.9 | 53.9 | 40.0 |
| 355 | 68.7 | 93.6 | 72.0 |
| 405 | 70.0 | 90.4 | 89.0 |
| 486 | 73.7 | 70.7 | 71.1 |
| 589 | 78.6 | 84.7 | 90.6 |
| 656 | 81.3 | 96.1 | 71.7 |
| 1064 | 91.1 | 78.2 | 75.5 |
| 1550 | 95.4 | 72.8 | 79.5 |
| 2500 | 98.2 | 81.3 | 73.6 |

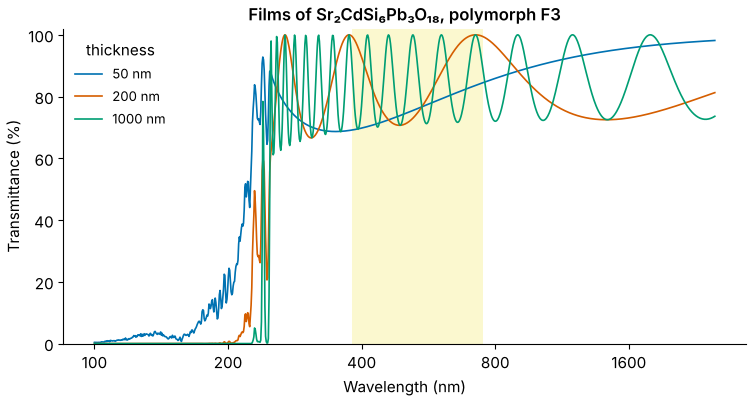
The transmittance of free-standing films of fine grains, with their interference fringes, moved up by 0.82 eV to HSE06's gap. Yellow marks the visible range.

#### Refractive index

Under the gap the principal indices are the roots of the tensor's eigenvalues, and the birefringence is the greatest less the least. The lattice's part, which lowers the index in the infrared, is left out.

| Wavelength (nm) | Least | Middle | Greatest | Mean | Birefringence |
| --- | --- | --- | --- | --- | --- |
| 355 | 1.876 | 1.883 | 1.901 | 1.887 | 0.024 |
| 405 | 1.850 | 1.854 | 1.872 | 1.859 | 0.022 |
| 486 | 1.826 | 1.828 | 1.847 | 1.834 | 0.021 |
| 589 | 1.810 | 1.812 | 1.830 | 1.817 | 0.020 |
| 656 | 1.803 | 1.805 | 1.823 | 1.810 | 0.019 |
| 1064 | 1.788 | 1.789 | 1.806 | 1.794 | 0.019 |
| 1550 | 1.783 | 1.784 | 1.801 | 1.790 | 0.018 |
| 2500 | 1.780 | 1.782 | 1.799 | 1.787 | 0.018 |
| 5000 | 1.779 | 1.780 | 1.797 | 1.786 | 0.018 |

The Abbe number is (n₅₈₉ − 1)/(n₄₈₆ − n₆₅₆) = 0.8170/0.02310 = 35. Infrared phonons and excitons, which are missing, would both lower it.

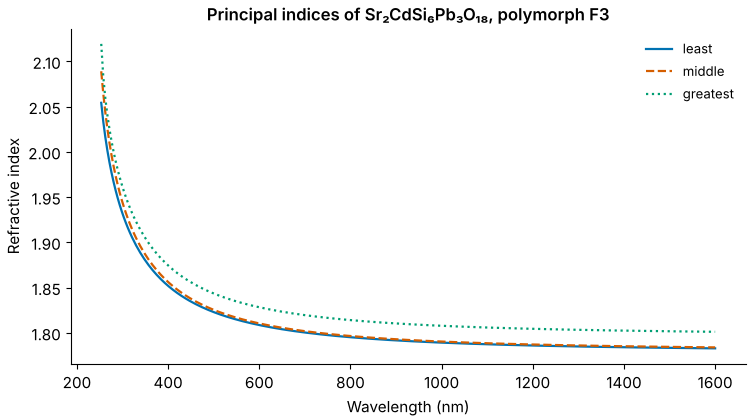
The three principal refractive indices where the crystal doesn't absorb by direct transitions, moved up by 0.82 eV to HSE06's gap. The lattice's part is left out.

Up to 3.75 eV the mean permittivity fits Sellmeier's form n² = 1.9300 + 1.2574 λ²/(λ² − 0.02878), with λ in µm, and misses by 2.5e-04 as a root mean square. From it come the group index, n − λ dn/dλ, and the dispersion of the group velocity, λ³/(2πc²) d²n/dλ². The lattice's part, which turns the dispersion negative in the infrared, is left out.

| Wavelength (nm) | Index | Group index | Dispersion (fs²/mm) |
| --- | --- | --- | --- |
| 355 | 1.887 | 2.142 | 651 |
| 405 | 1.859 | 2.033 | 471 |
| 486 | 1.834 | 1.942 | 326 |
| 589 | 1.817 | 1.885 | 237 |
| 656 | 1.810 | 1.864 | 202 |
| 1064 | 1.794 | 1.813 | 109 |
| 1550 | 1.790 | 1.798 | 72 |
| 2500 | 1.787 | 1.790 | 44 |

#### Excitons

The gap is indirect, so this is the exciton between the two band edges, and not the one that light makes directly. The band structure's run gave the edges' curvatures along x, y and z, as inverse masses in units of the free electron's: 0.042, 0.047, 0.089 for holes and 0.252, 0.236, 0.751 for electrons. Their means are 0.059 and 0.413, so the reduced mass is μ = 1/(0.059 + 0.413) = 2.117. With the electronic permittivity ε = 3.19, the hydrogen model binds an exciton by 13.606 eV × μ/ε² = 2836 meV, at a radius of 0.529 Å × ε/μ = 0.8 Å. That radius is under 8 Å, the least at which the model is trusted here, so the number only says that the exciton is tightly bound.

#### Error bars

Each value was found again from the coarser mesh's spectrum, and with the gap raised by its own error bar. Its error bar is the root of the sum of the two changes' squares. That covers the sampling of the Brillouin zone alone, and not along a₃, where both meshes have the same count. The last column has each value with r²SCAN+rVV10's own gap, and so shows how much it hangs on the functional. Neither covers excitons, local fields or the lattice's motion.

|  | Finer mesh | Coarser mesh | Gap raised by its error bar | ± | With no shift |
| --- | --- | --- | --- | --- | --- |
| Mean electronic permittivity after the shift | 3.187 | 3.186 | 3.183 | 0.004 | 3.379 |
| Least principal permittivity | 3.164 | 3.162 | 3.160 | 0.005 | 3.353 |
| Greatest principal permittivity | 3.229 | 3.230 | 3.225 | 0.005 | 3.426 |
| Mean index at 589 nm | 1.8170 | 1.8167 | 1.8155 | 0.0014 | 1.8822 |
| Birefringence at 589 nm without local fields | 0.0197 | 0.0208 | 0.0197 | 0.0010 | 0.0228 |
| Abbe number | 35.4 | 35.3 | 35.6 | 0.2 | 26.4 |
| Energy at which absorption first reaches 1 per µm (eV) | 5.005 | 5.003 | 5.025 | 0.020 | 4.187 |
| Absorption 0.5 eV above the least direct gap (1/µm) | 8.40 | 8.29 | 8.43 | 0.11 | 7.10 |
| Absorption 1 eV above the least direct gap (1/µm) | 25.91 | 20.18 | 26.01 | 5.74 | 22.22 |
| Reflectance at 589 nm (%) | 8.41 | 8.41 | 8.39 | 0.02 | 9.37 |

The error bar of HSE06's gaps is the 0.0201 eV between its two meshes, and covers the mesh alone.

#### Limits

The shift rests on HSE06. Another hybrid can give another gap, which the error bars don't cover.

The exciton's radius is too small for the hydrogen model, so its binding is only a rough size.

Local fields differ between the axes, so they can change the birefringence by far more than its error bar here. A self-consistent response to a field includes them, and this spectrum doesn't.



Further known sources of error: the limited number of empty bands.

## Carrier masses of Sr2CdSi6Pb3O18 (F3)

The bands are VASP's, in r²SCAN, with a Hubbard U where the polymorph has one.

The values are those of one ordering, F3-1, which stands for 97% of the polymorph at 300 K. The other orderings are left out, and so is the scattering by disorder.

### The bands

The cell, in Å, is the one relaxed in r²SCAN+rVV10, with 60 atoms. Tensors below are in its Cartesian frame, directions in square brackets are the nearest short multiples of its vectors, within 8°, and k-points are fractions of its reciprocal vectors.

```
    8.4906    -0.0079     0.0022
    1.7311     9.4719     0.0000
    0.0038     3.2886    10.2405
```

The density was found in r²SCAN without spin–orbit coupling, in VASP, with plane waves to 500 eV on a 3×3×3 mesh. rVV10, which serves the forces, is left out.

VASP printed these iterations, with the energy, its change and the residuals:

```
       N       E                     dE             d eps       ncg     rms          rms(c)
DAV:   1    -0.937468624177E+03   -0.93747E+03   -0.11963E+01 10480   0.160E+01    0.176E+01
DAV:   2    -0.937431343858E+03    0.37280E-01   -0.73851E-01 12896   0.399E+00    0.106E+01
DAV:   3    -0.937424228800E+03    0.71151E-02   -0.36585E-01 12864   0.217E+00    0.124E+00
DAV:   4    -0.937407314576E+03    0.16914E-01   -0.89303E-02 13128   0.139E+00    0.758E-01
DAV:   5    -0.937407673540E+03   -0.35896E-03   -0.12116E-02 12680   0.381E-01    0.223E-01
DAV:   6    -0.937407463500E+03    0.21004E-03   -0.99030E-04 10576   0.163E-01    0.105E-01
DAV:   7    -0.937407530040E+03   -0.66540E-04   -0.38317E-04  7096   0.959E-02    0.636E-02
DAV:   8    -0.937407522386E+03    0.76537E-05   -0.13320E-04  5488   0.946E-02    0.430E-02
DAV:   9    -0.937407507247E+03    0.15140E-04   -0.91698E-05  5248   0.684E-02    0.930E-03
DAV:  10    -0.937407502144E+03    0.51026E-05   -0.44233E-05  5152   0.436E-02
   1 F= -.93740750E+03 E0= -.93740750E+03  d E =-.197916E-62
```

Transport needs the bands' slopes within a few kT of each edge, which a uniform mesh smooths over where a valley is narrow. So the levels were found on a 6×6×4 mesh. No band bends sharply enough near an edge to need a finer spacing there. The mesh has 76 distinct k-points. 16 valence and 7 conduction bands come within 1.2 eV of the edges, and BoltzTraP2 fitted each by a Fourier series that reaches 100 Å in real space. The density, the levels and the fit took 8419 s on 16 CPUs (AMD EPYC).

These are the levels in eV that VASP returned at those k-points, beginning with the nearest to either edge. V1 is the highest valence level and C1 the lowest conduction level.

| k | V3 | V2 | V1 | C1 | C2 | C3 |
| --- | --- | --- | --- | --- | --- | --- |
| (0, 0.5, 0.5) | 2.7599 | 2.8906 | 3.0893 | 7.3846 | 7.5359 | 7.8196 |
| (0.167, 0.333, 0.25) | 2.7992 | 2.8682 | 3.0891 | 7.3455 | 7.6150 | 7.8145 |
| (0.167, 0.333, 0.5) | 2.7683 | 2.8765 | 3.0877 | 7.3434 | 7.5191 | 7.9008 |
| (0.167, 0.5, 0.5) | 2.7728 | 2.8832 | 3.0876 | 7.3623 | 7.5207 | 7.8479 |
| (0, 0.333, 0.25) | 2.7882 | 2.8876 | 3.0875 | 7.3510 | 7.6434 | 7.7753 |
| (0, 0.333, 0.5) | 2.7507 | 2.8938 | 3.0873 | 7.3812 | 7.5282 | 7.8672 |
| (0, 0.167, 0.25) | 2.7798 | 2.8956 | 3.0867 | 7.3302 | 7.6695 | 7.8291 |
| (0.167, 0.167, 0.25) | 2.7846 | 2.8789 | 3.0860 | 7.3172 | 7.6568 | 7.8592 |
| (0.5, 0.5, 0.5) | 2.8118 | 2.8476 | 3.0751 | 7.3053 | 7.4663 | 7.9409 |
| (0.167, 0.167, 0) | 2.8109 | 2.8697 | 3.0851 | 7.3587 | 7.6981 | 7.8049 |
| (0, 0, 0) | 2.8030 | 2.8896 | 3.0839 | 7.3192 | 7.7176 | 7.8629 |
| (0.167, −0.333, −0.25) | 2.7905 | 2.8904 | 3.0835 | 7.3644 | 7.6153 | 7.7975 |
| (0, 0.5, 0.25) | 2.7867 | 2.8801 | 3.0825 | 7.3786 | 7.6040 | 7.7574 |
| (0.167, 0, 0) | 2.8001 | 2.8862 | 3.0823 | 7.3452 | 7.6986 | 7.8681 |
| (0, 0.167, 0) | 2.8060 | 2.8837 | 3.0822 | 7.3319 | 7.7110 | 7.8274 |
| (0.167, 0.333, 0) | 2.8178 | 2.8565 | 3.0822 | 7.3893 | 7.6910 | 7.7505 |
| (0.167, 0.5, −0.25) | 2.7963 | 2.8752 | 3.0822 | 7.3809 | 7.5694 | 7.7798 |
| (0.333, 0.333, 0.25) | 2.8108 | 2.8443 | 3.0822 | 7.3480 | 7.5656 | 7.8777 |
| (0.167, −0.167, −0.25) | 2.7825 | 2.9001 | 3.0821 | 7.3599 | 7.6219 | 7.8568 |
| (0.333, 0.333, 0.5) | 2.7911 | 2.8526 | 3.0800 | 7.3087 | 7.4933 | 7.9535 |
| (0.167, 0.5, 0.25) | 2.7950 | 2.8713 | 3.0818 | 7.3854 | 7.5933 | 7.7852 |
| (0, 0.167, 0.5) | 2.7278 | 2.9016 | 3.0815 | 7.3737 | 7.5331 | 7.9545 |
| (0.167, −0.333, 0.5) | 2.7553 | 2.8979 | 3.0814 | 7.3784 | 7.5226 | 7.8789 |
| (0.333, 0.5, 0.5) | 2.7990 | 2.8636 | 3.0808 | 7.3230 | 7.4865 | 7.8902 |
| (0, 0, 0.25) | 2.7670 | 2.8977 | 3.0807 | 7.3341 | 7.6671 | 7.8572 |
| (0.167, 0.333, −0.25) | 2.7933 | 2.8663 | 3.0807 | 7.3922 | 7.5419 | 7.8092 |
| (0.5, 0, 0.5) | 2.8078 | 2.8271 | 3.0595 | 7.3102 | 7.5409 | 7.9151 |
| (0.333, 0.167, 0) | 2.8067 | 2.8498 | 3.0802 | 7.4228 | 7.6272 | 7.8197 |
| (0.333, 0.167, 0.5) | 2.7631 | 2.8646 | 3.0710 | 7.3106 | 7.5251 | 7.9617 |
| (0.167, 0.167, 0.5) | 2.7414 | 2.8879 | 3.0801 | 7.3392 | 7.5388 | 7.9753 |
| (0.167, 0.167, −0.25) | 2.7822 | 2.8789 | 3.0789 | 7.3779 | 7.5814 | 7.8453 |
| (0.167, 0, −0.25) | 2.7774 | 2.8969 | 3.0788 | 7.3648 | 7.6141 | 7.8736 |
| (0.333, −0.333, −0.25) | 2.8021 | 2.8671 | 3.0787 | 7.3839 | 7.5536 | 7.8229 |
| (0.333, 0, 0) | 2.7910 | 2.8611 | 3.0783 | 7.4141 | 7.6307 | 7.8727 |
| (0.333, 0.167, 0.25) | 2.7850 | 2.8539 | 3.0783 | 7.3286 | 7.6068 | 7.8891 |
| (0.333, 0.333, 0) | 2.8252 | 2.8380 | 3.0781 | 7.4438 | 7.6452 | 7.7523 |
| (0, 0.333, −0.25) | 2.7779 | 2.8797 | 3.0780 | 7.3811 | 7.5896 | 7.7854 |
| (0, 0.333, 0) | 2.8092 | 2.8732 | 3.0778 | 7.3587 | 7.6899 | 7.7826 |
| (0, 0, 0.5) | 2.7136 | 2.9064 | 3.0777 | 7.3707 | 7.5422 | 8.0093 |
| (0.333, 0.5, −0.25) | 2.8140 | 2.8564 | 3.0777 | 7.3861 | 7.5330 | 7.8132 |
| (0.167, −0.167, 0) | 2.7991 | 2.8887 | 3.0772 | 7.3560 | 7.6979 | 7.8604 |
| (0.333, −0.167, −0.25) | 2.7893 | 2.8727 | 3.0770 | 7.3945 | 7.5456 | 7.8856 |
| (0, 0.167, −0.25) | 2.7670 | 2.8893 | 3.0769 | 7.3572 | 7.6269 | 7.8270 |
| (0.333, 0.5, 0.25) | 2.8128 | 2.8547 | 3.0761 | 7.3879 | 7.5409 | 7.8557 |
| (0.5, 0, 0) | 2.7870 | 2.8187 | 3.0760 | 7.4735 | 7.5725 | 7.8585 |
| (0.5, 0.333, 0.5) | 2.7984 | 2.8427 | 3.0722 | 7.3148 | 7.4670 | 7.9357 |
| (0.167, 0.5, 0) | 2.8138 | 2.8624 | 3.0758 | 7.4033 | 7.6598 | 7.7779 |
| (0.333, 0.333, −0.25) | 2.8150 | 2.8461 | 3.0757 | 7.3904 | 7.5308 | 7.8442 |
| (0.5, 0.333, 0.25) | 2.8089 | 2.8320 | 3.0755 | 7.3716 | 7.5316 | 7.8594 |
| (0.167, 0, 0.25) | 2.7644 | 2.8937 | 3.0754 | 7.3235 | 7.6769 | 7.8751 |
| (0.5, 0.167, 0.5) | 2.7984 | 2.8328 | 3.0644 | 7.3155 | 7.5057 | 7.9290 |
| (0, 0.5, 0) | 2.8087 | 2.8687 | 3.0749 | 7.3731 | 7.6728 | 7.7748 |
| (0.333, −0.333, 0.5) | 2.7767 | 2.8795 | 3.0743 | 7.3495 | 7.4841 | 7.8960 |
| (0.5, 0.167, 0) | 2.7983 | 2.8229 | 3.0740 | 7.4798 | 7.5815 | 7.8123 |
| (0.5, 0.167, 0.25) | 2.7985 | 2.8160 | 3.0739 | 7.3705 | 7.5482 | 7.8814 |
| (0.333, −0.167, 0) | 2.7934 | 2.8641 | 3.0737 | 7.4246 | 7.6451 | 7.8412 |
| (0.167, −0.333, 0) | 2.8069 | 2.8774 | 3.0736 | 7.3827 | 7.6740 | 7.8157 |
| (0.167, −0.167, 0.5) | 2.7336 | 2.9092 | 3.0734 | 7.3704 | 7.5385 | 7.9458 |
| (0.333, 0, −0.25) | 2.7902 | 2.8715 | 3.0729 | 7.3921 | 7.5620 | 7.8772 |
| (0.333, 0.167, −0.25) | 2.8021 | 2.8577 | 3.0727 | 7.3858 | 7.5689 | 7.8455 |
| (0.333, 0.5, 0) | 2.8245 | 2.8466 | 3.0727 | 7.4580 | 7.6503 | 7.7435 |
| (0.167, 0, 0.5) | 2.7238 | 2.9058 | 3.0719 | 7.3516 | 7.5536 | 7.9809 |
| (0.167, −0.333, 0.25) | 2.7786 | 2.8847 | 3.0719 | 7.3822 | 7.6192 | 7.8009 |
| (0.5, 0.5, 0.25) | 2.8178 | 2.8445 | 3.0719 | 7.3893 | 7.5099 | 7.8658 |
| (0.5, 0.333, 0) | 2.8165 | 2.8330 | 3.0703 | 7.4867 | 7.6134 | 7.7371 |
| (0.333, −0.333, 0) | 2.8105 | 2.8592 | 3.0701 | 7.4481 | 7.6452 | 7.7776 |
| (0.5, 0.5, 0) | 2.8237 | 2.8389 | 3.0686 | 7.4860 | 7.6463 | 7.7000 |
| (0.167, −0.167, 0.25) | 2.7629 | 2.8965 | 3.0685 | 7.3510 | 7.6585 | 7.8431 |
| (0.333, 0, 0.5) | 2.7496 | 2.8837 | 3.0623 | 7.3227 | 7.5516 | 7.9364 |
| (0.333, 0, 0.25) | 2.7618 | 2.8710 | 3.0680 | 7.3389 | 7.6342 | 7.8828 |
| (0.5, 0, 0.25) | 2.7992 | 2.8202 | 3.0678 | 7.3729 | 7.5767 | 7.8649 |
| (0.5, 0.333, −0.25) | 2.8118 | 2.8445 | 3.0666 | 7.3934 | 7.5333 | 7.8452 |
| (0.333, −0.333, 0.25) | 2.7914 | 2.8729 | 3.0655 | 7.3915 | 7.5790 | 7.8364 |
| (0.333, −0.167, 0.5) | 2.7533 | 2.8882 | 3.0651 | 7.3433 | 7.5216 | 7.9287 |
| (0.5, 0.167, −0.25) | 2.8042 | 2.8344 | 3.0641 | 7.3788 | 7.5859 | 7.8304 |
| (0.333, −0.167, 0.25) | 2.7667 | 2.8798 | 3.0614 | 7.3642 | 7.6288 | 7.8535 |

BoltzTraP2 returned 3.0905 eV for the valence band's top and 7.3003 eV for the conduction band's bottom. Their difference is a gap of 4.210 eV, against 4.175 eV in the run that relaxed the cell, which had rVV10 and other settings. A semilocal gap is too narrow, and a hybrid functional widens it by mixing in exact exchange. In separate runs in our DFT code, the dielectric-dependent hybrid of r²SCAN made this state's gap 2.099 eV wider than r²SCAN did, so for transport the two sides were moved that much further apart. That matters only for carriers that heat excites across it, and leaves the masses as they are.

A series can swing between its points, so 40 further k-points beside the edges were calculated and kept out of the fit:

| k | V1 calculated | V1 fitted | C1 calculated | C1 fitted |
| --- | --- | --- | --- | --- |
| (−0.012, 0.326, 0.257) | 3.0875 | 3.0875 | 7.3505 | 7.3508 |
| (−0.009, 0.352, 0.211) | 3.0855 | 3.0856 | 7.3544 | 7.3536 |
| (0.032, 0.286, 0.226) | 3.0883 | 3.0883 | 7.3410 | 7.3402 |
| (0.059, 0.371, 0.148) | 3.0840 | 3.0839 | 7.3617 | 7.3604 |
| (−0.012, 0.326, −0.493) | 3.0866 | 3.0866 | 7.3835 | 7.3829 |
| (−0.009, 0.352, 0.461) | 3.0884 | 3.0884 | 7.3758 | 7.3783 |
| (0.032, 0.286, 0.476) | 3.0874 | 3.0874 | 7.3687 | 7.3708 |
| (0.059, 0.371, 0.398) | 3.0902 | 3.0902 | 7.3606 | 7.3638 |
| (−0.012, 0.493, −0.493) | 3.0893 | 3.0893 | 7.3846 | 7.3846 |
| (−0.009, −0.481, 0.461) | 3.0890 | 3.0890 | 7.3851 | 7.3846 |
| (0.032, 0.453, 0.476) | 3.0895 | 3.0895 | 7.3807 | 7.3812 |
| (0.059, −0.462, 0.398) | 3.0867 | 3.0867 | 7.3876 | 7.3856 |
| (0.155, 0.326, 0.257) | 3.0894 | 3.0895 | 7.3430 | 7.3431 |
| (0.158, 0.352, 0.211) | 3.0879 | 3.0879 | 7.3573 | 7.3568 |
| (0.199, 0.286, 0.226) | 3.0885 | 3.0884 | 7.3387 | 7.3382 |
| (0.226, 0.371, 0.148) | 3.0846 | 3.0844 | 7.3840 | 7.3833 |
| (0.155, 0.326, −0.493) | 3.0876 | 3.0876 | 7.3475 | 7.3473 |
| (0.158, 0.352, 0.461) | 3.0890 | 3.0891 | 7.3422 | 7.3432 |
| (0.199, 0.286, 0.476) | 3.0858 | 3.0858 | 7.3275 | 7.3283 |
| (0.226, 0.371, 0.398) | 3.0877 | 3.0878 | 7.3281 | 7.3284 |
| (0.322, 0.159, −0.493) | 3.0711 | 3.0711 | 7.3132 | 7.3133 |
| (0.325, 0.185, 0.461) | 3.0736 | 3.0737 | 7.3052 | 7.3047 |
| (0.365, 0.12, 0.476) | 3.0667 | 3.0667 | 7.3080 | 7.3073 |
| (0.392, 0.205, 0.398) | 3.0731 | 3.0731 | 7.3054 | 7.3033 |
| (0.322, 0.326, −0.493) | 3.0803 | 3.0803 | 7.3109 | 7.3110 |
| (0.325, 0.352, 0.461) | 3.0817 | 3.0817 | 7.3074 | 7.3068 |
| (0.365, 0.286, 0.476) | 3.0768 | 3.0767 | 7.3036 | 7.3031 |
| (0.392, 0.371, 0.398) | 3.0787 | 3.0787 | 7.3095 | 7.3081 |
| (0.488, −0.007, −0.493) | 3.0595 | 3.0595 | 7.3105 | 7.3105 |
| (0.491, 0.019, 0.461) | 3.0600 | 3.0600 | 7.3116 | 7.3113 |
| (−0.468, −0.047, 0.476) | 3.0601 | 3.0601 | 7.3114 | 7.3114 |
| (−0.441, 0.038, 0.398) | 3.0630 | 3.0630 | 7.3301 | 7.3305 |
| (0.488, 0.159, −0.493) | 3.0641 | 3.0641 | 7.3141 | 7.3141 |
| (0.491, 0.185, 0.461) | 3.0668 | 3.0669 | 7.3154 | 7.3147 |
| (−0.468, 0.12, 0.476) | 3.0626 | 3.0627 | 7.3178 | 7.3179 |
| (−0.441, 0.205, 0.398) | 3.0701 | 3.0701 | 7.3384 | 7.3363 |
| (0.488, 0.493, −0.493) | 3.0752 | 3.0751 | 7.3054 | 7.3055 |
| (0.491, −0.481, 0.461) | 3.0748 | 3.0749 | 7.3086 | 7.3089 |
| (−0.468, 0.453, 0.476) | 3.0751 | 3.0752 | 7.3087 | 7.3088 |
| (−0.441, −0.462, 0.398) | 3.0752 | 3.0752 | 7.3235 | 7.3242 |

Over all the bands, weighted by how near each level is to its edge, the root mean square miss is 1.0 meV. The series overshoots the calculated edges by 5 meV at most.

### Valleys and band edges

A valley is a minimum of a band's distance from the gap. Minima with a barrier of under 15 meV between them count as one valley, which is placed at a point of symmetry if it holds one, and its depth is that of its lowest point. These lie within 0.3 eV of their edge. Copies are those that symmetry makes, less any that are joined in that way, and more copies or bands hold more carriers at the same energy.

| Carriers | k | Depth (eV) | Copies | Bands |
| --- | --- | --- | --- | --- |
| holes | (0, 0.5, 0.5) | 0.000 | 1 | 1 |
| holes | (0, 0, 0.5) | 0.180 | 1 | 1 |
| holes | (0.5, 0.5, 0) | 0.263 | 1 | 1 |
| electrons | (0.5, 0.5, 0.5) | 0.000 | 1 | 1 |
| electrons | (0.5, 0.5, 0.5) | 0.160 | 1 | 1 |

The highest valence band is 0.03 eV wide among the calculated points, and the lowest conduction band 0.18 eV.

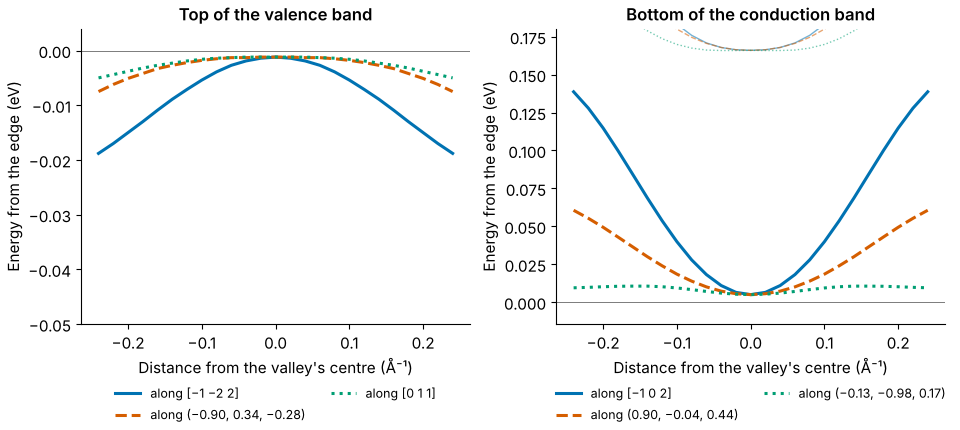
The interpolated bands of Sr2CdSi6Pb3O18 (F3) near each edge, in r²SCAN, along the three principal axes of that side's conductivity. Thick lines are the band at the edge, and thin ones any of the next three that come into view. The two panels have their own scales.

The band at the holes' edge, in eV from that edge, through k = (0, 0.5, 0.5):

| Distance (Å⁻¹) | Along [−1 −2 2] | Along (−0.90, 0.34, −0.28) | Along [0 1 1] |
| --- | --- | --- | --- |
| −0.24 | −0.0188 | −0.0075 | −0.0050 |
| −0.22 | −0.0170 | −0.0062 | −0.0044 |
| −0.20 | −0.0150 | −0.0051 | −0.0038 |
| −0.18 | −0.0130 | −0.0042 | −0.0032 |
| −0.16 | −0.0109 | −0.0033 | −0.0027 |
| −0.14 | −0.0089 | −0.0027 | −0.0023 |
| −0.12 | −0.0071 | −0.0022 | −0.0019 |
| −0.10 | −0.0054 | −0.0018 | −0.0016 |
| −0.08 | −0.0039 | −0.0015 | −0.0014 |
| −0.06 | −0.0027 | −0.0013 | −0.0013 |
| −0.04 | −0.0019 | −0.0013 | −0.0012 |
| −0.02 | −0.0014 | −0.0012 | −0.0012 |
| 0.00 | −0.0012 | −0.0012 | −0.0012 |
| 0.02 | −0.0014 | −0.0012 | −0.0012 |
| 0.04 | −0.0019 | −0.0013 | −0.0012 |
| 0.06 | −0.0027 | −0.0013 | −0.0013 |
| 0.08 | −0.0039 | −0.0015 | −0.0014 |
| 0.10 | −0.0054 | −0.0018 | −0.0016 |
| 0.12 | −0.0071 | −0.0022 | −0.0019 |
| 0.14 | −0.0089 | −0.0027 | −0.0023 |
| 0.16 | −0.0109 | −0.0033 | −0.0027 |
| 0.18 | −0.0130 | −0.0042 | −0.0032 |
| 0.20 | −0.0150 | −0.0051 | −0.0038 |
| 0.22 | −0.0170 | −0.0062 | −0.0044 |
| 0.24 | −0.0188 | −0.0075 | −0.0050 |

Its rise is its mean move away from the gap at ±0.04 Å⁻¹, and a parabola has m/mₑ = 3.81 eV Å² × k² over that rise. These masses are the fitted series' at this one point, and the next section's average over all the warm carriers. A rise that is smaller than the fit's miss of 1.0 meV gives only a rough one.

| Along | Rise (meV) | Mass (mₑ) |
| --- | --- | --- |
| [−1 −2 2] | 0.70 | 8.7 |
| (−0.90, 0.34, −0.28) | 0.10 | flat |
| [0 1 1] | 0.00 | flat |

The band at the electrons' edge, in eV from that edge, through k = (0.5, 0.5, 0.5):

| Distance (Å⁻¹) | Along [−1 0 2] | Along (0.90, −0.04, 0.44) | Along (−0.13, −0.98, 0.17) |
| --- | --- | --- | --- |
| −0.24 | 0.1387 | 0.0606 | 0.0095 |
| −0.22 | 0.1279 | 0.0553 | 0.0098 |
| −0.20 | 0.1148 | 0.0494 | 0.0102 |
| −0.18 | 0.1000 | 0.0430 | 0.0105 |
| −0.16 | 0.0844 | 0.0365 | 0.0106 |
| −0.14 | 0.0687 | 0.0300 | 0.0106 |
| −0.12 | 0.0537 | 0.0240 | 0.0102 |
| −0.10 | 0.0399 | 0.0185 | 0.0094 |
| −0.08 | 0.0279 | 0.0139 | 0.0083 |
| −0.06 | 0.0182 | 0.0101 | 0.0071 |
| −0.04 | 0.0110 | 0.0073 | 0.0060 |
| −0.02 | 0.0065 | 0.0056 | 0.0053 |
| 0.00 | 0.0050 | 0.0050 | 0.0050 |
| 0.02 | 0.0065 | 0.0056 | 0.0053 |
| 0.04 | 0.0110 | 0.0073 | 0.0060 |
| 0.06 | 0.0182 | 0.0101 | 0.0071 |
| 0.08 | 0.0279 | 0.0139 | 0.0083 |
| 0.10 | 0.0399 | 0.0185 | 0.0094 |
| 0.12 | 0.0537 | 0.0240 | 0.0102 |
| 0.14 | 0.0687 | 0.0300 | 0.0106 |
| 0.16 | 0.0844 | 0.0365 | 0.0106 |
| 0.18 | 0.1000 | 0.0430 | 0.0105 |
| 0.20 | 0.1148 | 0.0494 | 0.0102 |
| 0.22 | 0.1279 | 0.0553 | 0.0098 |
| 0.24 | 0.1387 | 0.0606 | 0.0095 |

Its rises and masses are found in the same way. A rise that is smaller than the fit's miss gives only a rough mass.

| Along | Rise (meV) | Mass (mₑ) |
| --- | --- | --- |
| [−1 0 2] | 6.00 | 1.0 |
| (0.90, −0.04, 0.44) | 2.30 | 2.7 |
| (−0.13, −0.98, 0.17) | 1.00 | 6.1 |

### Effective masses

The mass that counts for conduction averages over every valley and band that the carriers occupy. With one time τ between collisions, σ = ne²τ/m, so the calculated σ/τ and n give the tensor 1/m without any knowledge of τ.

For holes at 300 K, BoltzTraP2 returned these densities and conductivities, with σ/τ in 10¹⁶ S/(m s):

| Fermi level into the band (eV) | Holes per cm³ | xx | xy | xz | yy | yz | zz |
| --- | --- | --- | --- | --- | --- | --- | --- |
| −0.300 | 1.34×10¹⁶ | 0.0004 | 0.0000 | −0.0001 | 0.0003 | −0.0002 | 0.0003 |
| −0.280 | 2.90×10¹⁶ | 0.0008 | 0.0001 | −0.0002 | 0.0006 | −0.0004 | 0.0008 |
| −0.260 | 6.28×10¹⁶ | 0.0017 | 0.0001 | −0.0003 | 0.0012 | −0.0008 | 0.0016 |
| −0.240 | 1.36×10¹⁷ | 0.0037 | 0.0003 | −0.0007 | 0.0027 | −0.0018 | 0.0036 |
| −0.220 | 2.95×10¹⁷ | 0.0081 | 0.0006 | −0.0016 | 0.0057 | −0.0040 | 0.0077 |
| −0.200 | 6.40×10¹⁷ | 0.0175 | 0.0014 | −0.0034 | 0.0125 | −0.0086 | 0.0167 |
| −0.180 | 1.39×10¹⁸ | 0.0380 | 0.0029 | −0.0075 | 0.0270 | −0.0186 | 0.0362 |
| −0.160 | 3.00×10¹⁸ | 0.0822 | 0.0063 | −0.0161 | 0.0584 | −0.0402 | 0.0784 |
| −0.140 | 6.50×10¹⁸ | 0.1776 | 0.0137 | −0.0349 | 0.1263 | −0.0870 | 0.1694 |
| −0.120 | 1.40×10¹⁹ | 0.3826 | 0.0294 | −0.0753 | 0.2720 | −0.1874 | 0.3650 |
| −0.100 | 3.02×10¹⁹ | 0.8183 | 0.0628 | −0.1612 | 0.5817 | −0.4006 | 0.7806 |
| −0.080 | 6.45×10¹⁹ | 1.7235 | 0.1314 | −0.3405 | 1.2251 | −0.8432 | 1.6442 |

Between those rows, the 1.0×10¹⁷ holes per cm³ of a net doping of 10¹⁷ have this σ/τ, in the same unit:

```
    0.002740     0.000211    -0.000538
    0.000211     0.001948    -0.001342
   -0.000538    -0.001342     0.002614
```

Dividing by ne²/mₑ = 0.2818, also in that unit, gives 1/m in 1/mₑ:

```
    0.00972     0.00075    -0.00191
    0.00075     0.00691    -0.00476
   -0.00191    -0.00476     0.00927
```

Its principal masses are over 30 along [−1 −2 2], over 30 along (0.90, −0.34, 0.28) and over 30 along [0 1 1]. The conductivity mass of grains side by side is their harmonic mean, 116 mₑ, which says only that the band is flat and its carriers are localised. The Fermi level lies 0.248 eV from the edge, inside the gap, where one parabolic band of free electrons would hold 1.71×10¹⁵ per cm³. The density-of-states mass is therefore (1.00×10¹⁷/1.71×10¹⁵)^(2/3) = 15.1 mₑ.

With four different tenths of the k-points left out of the fit, though never the two at the edges, the conductivity mass is 117.6, 117.0, 116.7 and 116.0. Its largest change, 1.8 mₑ, is taken as the error from the sampling.

For electrons at 300 K, BoltzTraP2 returned these densities and conductivities, with σ/τ in 10¹⁶ S/(m s):

| Fermi level into the band (eV) | Electrons per cm³ | xx | xy | xz | yy | yz | zz |
| --- | --- | --- | --- | --- | --- | --- | --- |
| −0.270 | 1.03×10¹⁶ | 0.0055 | −0.0011 | −0.0043 | 0.0035 | 0.0023 | 0.0123 |
| −0.250 | 2.24×10¹⁶ | 0.0119 | −0.0024 | −0.0093 | 0.0075 | 0.0049 | 0.0266 |
| −0.230 | 4.85×10¹⁶ | 0.0259 | −0.0052 | −0.0201 | 0.0164 | 0.0106 | 0.0577 |
| −0.210 | 1.05×10¹⁷ | 0.0561 | −0.0114 | −0.0437 | 0.0354 | 0.0229 | 0.1251 |
| −0.190 | 2.28×10¹⁷ | 0.1216 | −0.0246 | −0.0946 | 0.0768 | 0.0497 | 0.2711 |
| −0.170 | 4.94×10¹⁷ | 0.2635 | −0.0533 | −0.2050 | 0.1665 | 0.1077 | 0.5875 |
| −0.150 | 1.07×10¹⁸ | 0.5707 | −0.1155 | −0.4440 | 0.3605 | 0.2333 | 1.2724 |
| −0.130 | 2.32×10¹⁸ | 1.2348 | −0.2498 | −0.9607 | 0.7801 | 0.5050 | 2.7532 |
| −0.110 | 5.01×10¹⁸ | 2.6665 | −0.5390 | −2.0744 | 1.6845 | 1.0906 | 5.9450 |
| −0.090 | 1.08×10¹⁹ | 5.7329 | −1.1571 | −4.4593 | 3.6216 | 2.3459 | 12.7800 |
| −0.070 | 2.31×10¹⁹ | 12.2125 | −2.4565 | −9.4958 | 7.7142 | 5.0020 | 27.2165 |
| −0.050 | 4.88×10¹⁹ | 25.5259 | −5.0988 | −19.8292 | 16.1201 | 10.4768 | 56.8535 |

Between those rows, the 1.0×10¹⁷ electrons per cm³ of a net doping of 10¹⁷ have this σ/τ, in the same unit:

```
    0.053324    -0.010794    -0.041490
   -0.010794     0.033687     0.021802
   -0.041490     0.021802     0.118901
```

Dividing by ne²/mₑ = 0.2818, also in that unit, gives 1/m in 1/mₑ:

```
    0.18923    -0.03830    -0.14723
   -0.03830     0.11954     0.07737
   -0.14723     0.07737     0.42194
```

Its principal masses are 2.0 along [−1 0 2], 8.5 along (0.90, −0.04, 0.44) and 9.9 along (0.13, 0.98, −0.17). The conductivity mass of grains side by side is their harmonic mean, 4.11 mₑ. The Fermi level lies 0.211 eV from the edge, inside the gap, where one parabolic band of free electrons would hold 7.07×10¹⁵ per cm³. The density-of-states mass is therefore (1.00×10¹⁷/7.07×10¹⁵)^(2/3) = 5.85 mₑ.

With four different tenths of the k-points left out of the fit, though never the two at the edges, the conductivity mass is 4.106, 4.047, 4.125 and 4.131. Its largest change, 0.059 mₑ, is taken as the error from the sampling. BoltzTraP2's four fits and sums, for both carriers, took 9 s on 4 CPUs (AMD EPYC).

Hotter carriers reach further from the edge, where a band is no longer a parabola and other valleys begin:

| Carriers | T (K) | Lightest | Middle | Heaviest | Conductivity mass | Density-of-states mass |
| --- | --- | --- | --- | --- | --- | --- |
| holes | 300 | over 30 | over 30 | over 30 | over 30 | 15.1 |
| holes | 600 | over 30 | over 30 | over 30 | over 30 | 9.00 |
| holes | 900 | over 30 | over 30 | over 30 | over 30 | 6.67 |
| electrons | 300 | 1.95 | 8.48 | 9.95 | 4.11 | 5.85 |
| electrons | 600 | 3.10 | 11.8 | 17.3 | 6.45 | 5.02 |
| electrons | 900 | 4.08 | 14.3 | 24.1 | 8.41 | 4.31 |

### The undoped crystal

A band holds carriers as N = 2(m kT/2πħ²)^(3/2) levels at its edge would, with m the density-of-states mass above. Heat then excites nᵢ = √(N_c N_v) exp(−E_g/2kT) of each kind. The gap is 4.210 + 2.099 = 6.309 eV, with the correction from the dielectric-dependent hybrid of r²SCAN, and is kept at its value for atoms at rest. Hybrids differ in how much exact exchange they mix in, and so in the gap. In the calculation of this polymorph's optics, HSE06 widens it by 4.985 − 4.165 = 0.820 eV. That would multiply nᵢ at 300 K by exp((2.099 − 0.820) eV/2kT), which is about 5.5×10¹⁰, and shows how uncertain nᵢ is.

| T (K) | N_c (per cm³) | N_v (per cm³) | E_g/2kT | nᵢ (per cm³) | Fermi level above the valence top (eV) |
| --- | --- | --- | --- | --- | --- |
| 300 | 3.55×10²⁰ | 1.47×10²¹ | 122.02 | 7.35×10⁻³³ | 3.173 |
| 600 | 7.97×10²⁰ | 1.92×10²¹ | 61.01 | 3.95×10⁻⁶ | 3.177 |
| 900 | 1.17×10²¹ | 2.25×10²¹ | 40.67 | 3510 | 3.180 |

### Limits

A mass's error bar is its largest change when a tenth of the k-points is left out of the fit. That covers the sampling alone, and not the functional or the model. Spin–orbit coupling is left out of F3-1, though heavy elements make up much of a band edge in the run that relaxed the cell, so that side's mass is uncertain. No Boltzmann mobility is given for holes. The holes' conductivity mass is over 3 electron masses, so they would go only about an atomic spacing between collisions, and band transport doesn't describe them. No Boltzmann mobility is given for electrons. The electrons' conductivity mass is over 3 electron masses, so they would go only about an atomic spacing between collisions, and band transport doesn't describe them. Whether the crystal can be doped is a question for its defects.
